# Simulated properties of Hg2Ge3Ru3Pb4F44, polymorph F3

The nominal charges in Hg2Ge3Ru3Pb4F44 are Hg +2, Ge +4, Ru +4, Pb +4 and F -1. A structure search gave the polymorphs and their orderings their names. “The learned potential” is the interatomic potential of that search. Our DFT code, like VASP, is a plane-wave DFT code. r²SCAN+EpsX is a hybrid whose share of exact exchange is set by the crystal's calculated ε∞. These logs supplement a report on the compound, whose other calculations supply the inputs that aren't derived here.

F3-1, one ordering of polymorph F3, as relaxed in r²SCAN+rVV10 with no U, in fractional coordinates:
P1; a 5.289, b 9.738, c 15.430, α 90.9, β 93.6, γ 103.7
Hg 0.482 0.326 0.731
Hg 0.105 0.769 0.482
Ge 0.468 0.498 0.495
Ge 0.998 0.174 0.885
Ge 0.842 0.982 0.169
Ru 0.790 0.041 0.614
Ru 0.158 0.649 0.780
Ru 0.966 0.504 0.993
Pb 0.286 0.926 0.963
Pb 0.524 0.722 0.288
Pb 0.663 0.335 0.219
Pb 0.096 0.142 0.388
F 0.208 0.323 0.837
F 0.004 0.449 0.264
F 0.900 0.295 0.964
F 0.854 0.686 0.347
F 0.798 0.791 0.184
F 0.862 0.145 0.511
F 0.784 0.207 0.334
F 0.516 0.520 0.225
F 0.136 0.734 0.676
F 0.725 0.943 0.712
F 0.267 0.499 0.056
F 0.693 0.430 0.441
F 0.414 0.560 0.743
F 0.232 0.576 0.543
F 0.190 0.567 0.895
F 0.527 0.415 0.595
F 0.767 0.447 0.091
F 0.363 0.575 0.393
F 0.537 0.142 0.638
F 0.419 0.803 0.825
F 0.234 0.719 0.201
F 0.385 0.221 0.140
F 0.125 0.055 0.821
F 0.096 0.022 0.258
F 0.901 0.486 0.741
F 0.044 0.190 0.671
F 0.865 0.170 0.161
F 0.608 0.965 0.250
F 0.375 0.840 0.379
F 0.350 0.281 0.308
F 0.731 0.195 0.812
F 0.915 0.735 0.825
F 0.583 0.944 0.086
F 0.898 0.935 0.409
F 0.258 0.169 0.966
F 0.537 0.901 0.554
F 0.784 0.028 0.933
F 0.046 0.947 0.588
F 0.076 0.977 0.093
F 0.389 0.097 0.458
F 0.709 0.660 0.527
F 0.675 0.498 0.918
F 0.198 0.345 0.463
F 0.004 0.699 0.020
Hg has 7 F at 2.21–2.52 Å; Ge has 6 F at 1.73–1.87 Å; Ru has 6 F at 1.82–2.02 Å; Pb has 6 or 7 F at 1.95–2.74 Å (uncounted ones from 2.40).
By those neighbours, no two Hg share an anion; no two Ge share an anion; the Ru polyhedra share corners with one another and form isolated groups; the Pb polyhedra share corners with one another and form isolated groups and chains. All the bonds between cations and anions together form a three-dimensional network.

F3-3, an ordering of polymorph F3, as relaxed in r²SCAN+rVV10 with no U, in fractional coordinates:
P1; a 5.304, b 9.744, c 15.411, α 92.3, β 93.7, γ 104.6
Hg 0.099 0.766 0.476
Hg 0.286 0.936 0.965
Ge 0.458 0.501 0.494
Ge 0.982 0.163 0.896
Ge 0.820 0.970 0.161
Ru 0.794 0.033 0.611
Ru 0.192 0.669 0.787
Ru 0.984 0.512 0.992
Pb 0.513 0.337 0.739
Pb 0.522 0.722 0.287
Pb 0.659 0.332 0.215
Pb 0.091 0.142 0.383
F 0.178 0.306 0.842
F 0.010 0.439 0.259
F 0.910 0.300 0.973
F 0.846 0.680 0.345
F 0.799 0.785 0.185
F 0.868 0.143 0.512
F 0.778 0.203 0.328
F 0.517 0.517 0.225
F 0.191 0.770 0.690
F 0.728 0.928 0.706
F 0.286 0.516 0.057
F 0.678 0.431 0.439
F 0.460 0.592 0.749
F 0.229 0.582 0.545
F 0.208 0.564 0.892
F 0.502 0.414 0.592
F 0.784 0.465 0.090
F 0.360 0.583 0.394
F 0.546 0.133 0.639
F 0.435 0.823 0.850
F 0.222 0.705 0.201
F 0.364 0.232 0.134
F 0.088 0.029 0.836
F 0.078 0.027 0.251
F 0.951 0.507 0.731
F 0.051 0.178 0.675
F 0.821 0.155 0.148
F 0.588 0.958 0.243
F 0.364 0.844 0.374
F 0.354 0.279 0.306
F 0.710 0.173 0.823
F 0.932 0.737 0.832
F 0.553 0.905 0.081
F 0.888 0.934 0.400
F 0.259 0.166 0.972
F 0.537 0.896 0.546
F 0.765 0.034 0.953
F 0.049 0.941 0.582
F 0.062 0.970 0.089
F 0.381 0.104 0.458
F 0.712 0.660 0.529
F 0.694 0.491 0.911
F 0.178 0.351 0.456
F 0.029 0.711 0.011
Hg has 7 F at 2.21–2.50 Å; Ge has 6 F at 1.74–1.88 Å; Ru has 6 F at 1.82–2.01 Å; Pb has 6 or 7 F at 1.95–2.65 Å (uncounted ones from 2.37).
By those neighbours, no two Hg share an anion; no two Ge share an anion; the Ru polyhedra share corners with one another and form isolated groups; the Pb polyhedra share corners with one another and form isolated groups and chains. All the bonds between cations and anions together form a three-dimensional network.

A calculation below may use another cell or other axes, or relax the structure again.

## Magnetism of Hg2Ge3Ru3Pb4F44, polymorph F3

These runs look for the magnetic ground state. They fix a Hubbard U, try several fillings of the open shells, and go on to compare spin orders where there are any to compare.

Starting structure, polymorph F3 (state F3-1), as r²SCAN+rVV10 relaxed it
atoms  volume (Å³ an atom)
56     13.752

Our DFT code, linear response in r²SCAN+U, polymorph F3, in a first state, with U in = Ru 4.0 eV, cell repeated 1×1×1
Crystal: 56 atoms, lattice volume = 770.092 Å³
Ru (atom 47 and its equivalents): n₀ = 5.5511, χ₀ = -0.3708 eV⁻¹, χ = -0.1585 eV⁻¹, U = 3.613 eV
Ru (atom 48 and its equivalents): n₀ = 5.5008, χ₀ = -0.3696 eV⁻¹, χ = -0.1625 eV⁻¹, U = 3.446 eV
Ru (atom 49 and its equivalents): n₀ = 5.7802, χ₀ = -0.2720 eV⁻¹, χ = -0.1412 eV⁻¹, U = 3.402 eV

Our DFT code, linear response in r²SCAN+U, polymorph F3, in the lowest state of the search below, with U in = Ru 3.49 eV, cell repeated 1×1×1
Crystal: 56 atoms, lattice volume = 770.092 Å³
Ru (atom 47 and its equivalents): n₀ = 5.4910, χ₀ = -0.3499 eV⁻¹, χ = -0.1597 eV⁻¹, U = 3.402 eV
Ru (atom 48 and its equivalents): n₀ = 5.5160, χ₀ = -0.3808 eV⁻¹, χ = -0.1644 eV⁻¹, U = 3.448 eV
Ru (atom 49 and its equivalents): n₀ = 5.7910, χ₀ = -0.2842 eV⁻¹, χ = -0.1435 eV⁻¹, U = 3.437 eV

U by element, polymorph F3. The U used comes from the state before the last search, as the mean over that element's sites, and the last column is how far it moves when recalculated in that search's lowest state
element  U used (eV)  from             change (eV)
Ru       3.49         linear response  -0.06

Occupation-matrix control in r²SCAN+U, polymorph F3, Ru with 3 electrons on two of the cell's three Ru ions, over which the whole cell's energy is shared, while the others start as they last ended: 12 of 12 starts converged, and the lowest 11 end within 1 meV an ion of each other
above lowest (eV an ion)  gap (eV)  moments (μB)
0.0000                    1.06      F |m| 0.00 to 0.16 Ru |m| 1.12 to 1.62

Occupation-matrix control in r²SCAN+U, polymorph F3, Ru with 4 electrons on one of the cell's three Ru ions, over which the whole cell's energy is shared, while the others start as they last ended: 9 of 9 starts converged (the shell has 5 high-spin fillings), and the lowest 9 are listed
start                     above lowest (eV an ion)  gap (eV)  moments (μB)
↑ z2 xz yz xy, ↓ none     0.0000                    1.06      F |m| 0.00 to 0.16 Ru |m| 1.12 to 1.62
↑ z2 xz yz x2-y2, ↓ none  0.0000                    1.06      F |m| 0.00 to 0.16 Ru |m| 1.12 to 1.62
↑ xz yz xy, ↓ xy          0.0000                    1.06      F |m| 0.00 to 0.16 Ru |m| 1.12 to 1.62
↑ z2 yz x2-y2 xy, ↓ none  0.0001                    1.06      F |m| 0.00 to 0.16 Ru |m| 1.12 to 1.62
↑ xz yz xy, ↓ yz          0.0001                    1.06      F |m| 0.00 to 0.16 Ru |m| 1.12 to 1.62
↑ xz yz x2-y2 xy, ↓ none  0.9258                    0.24      F |m| 0.00 to 0.16 Ru |m| 1.62 to 2.19
↑ z2 xz x2-y2 xy, ↓ none  0.9258                    0.24      F |m| 0.00 to 0.16 Ru |m| 1.62 to 2.19
↑ xz xy, ↓ xz xy          1.2649                    0.63      F |m| 0.00 to 0.16 Ru |m| 0.01 to 1.62
↑ yz xy, ↓ yz xy          1.5344                    0.33      F |m| 0.00 to 0.16 Ru |m| 0.02 to 1.62

Our DFT code, U-ramping in r²SCAN+U, polymorph F3 (some columns)
ramp step   1: up U = 0.0000 eV  F+E_penalty+E_count = -141541.34651955 eV  (n_scf = 42, accepted)
ramp step   2: up U = 0.2500 eV  F+E_penalty+E_count = -141540.73208614 eV  (n_scf = 13, accepted)
ramp step   3: up U = 0.5000 eV  F+E_penalty+E_count = -141540.11990016 eV  (n_scf = 13, accepted)
ramp step   4: up U = 1.0000 eV  F+E_penalty+E_count = -141538.90272602 eV  (n_scf = 14, accepted)
ramp step   5: up U = 1.5000 eV  F+E_penalty+E_count = -141537.69594572 eV  (n_scf = 14, accepted)
ramp step   6: up U = 2.2500 eV  F+E_penalty+E_count = -141535.90674689 eV  (n_scf = 16, accepted)
ramp step   7: up U = 3.0000 eV  F+E_penalty+E_count = -141534.14190942 eV  (n_scf = 16, accepted)
ramp step   8: up U = 3.4900 eV  F+E_penalty+E_count = -141533.00029345 eV  (n_scf = 15, accepted)

The routes to the ground state at that U, polymorph F3. Each is named for its start, which the run is free to leave. The fillings tried have the nominal charge's count of electrons, or one within an electron of it. Where none of them beat the state that the search began with, an element's lowest filling is that state's
route                          E (eV)         gap (eV)  moments (μB)
lowest of all                  -141533.00144  1.062     F |m| 0.00 to 0.16 Ru -1.62,+1.61,+1.12
each element's lowest filling  -141533.00028  1.062     F |m| 0.00 to 0.16 Ru +1.62,+1.61,+1.12
Our code's search              -141533.00144  1.062     F |m| 0.00 to 0.16 Ru -1.62,+1.61,+1.12
U-ramping                      -141533.00029  1.063     F |m| 0.00 to 0.16 Ru +1.62,+1.61,+1.12

Unlike fillings after relaxation of the cell and atoms in r²SCAN+U+D4, polymorph F3. The spin orders are calculated on filling 1
state      atoms  volume (Å³ an atom)  space group  E (eV)         gap (eV)  moments (μB)
filling 1  56     13.991               P1           -141536.07633  1.578     F |m| 0.00 to 0.17 Ru +1.62,+1.61,+1.12
filling 2  56     13.991               P1           -141536.07633  1.578     F |m| 0.00 to 0.17 Ru +1.62,+1.61,+1.12

The primitive cell to which the supercells and wavevectors below refer, and its spins, polymorph F3
a =   5.3267   0.0067  -0.0087  (Å; length 5.327)
b =  -2.3208   9.4962   0.0356  (Å; length 9.776)
c =  -0.9682  -0.4221  15.4845  (Å; length 15.520)
element  fractional position   moment (μB)
Ru       0.7914 0.0425 0.6127  +1.62
Ru       0.1539 0.6493 0.7792  +1.61
Ru       0.9630 0.5021 0.9917  +1.12

Collinear spin orders in r²SCAN+U, polymorph F3: the lowest 14 of 32, each against parallel spins in its own supercell (rows of the matrix on the primitive cell)
supercell    spins   above parallel (meV a primitive cell)  gap (eV)
100/011/002  uuuddd  -1.355                                 1.60
100/020/001  uuuddd  -1.354                                 1.60
100/010/002  uddduu  -1.224                                 1.58
100/010/001  udd     -1.224                                 1.58
110/020/001  ududud  -0.634                                 1.60
101/011/002  ududud  -0.633                                 1.60
200/010/001  uudddu  -0.507                                 1.59
101/010/002  uudddu  -0.507                                 1.59
200/010/001  ududud  -0.146                                 1.59
101/010/002  ududud  -0.146                                 1.59
101/011/002  uudddu  -0.024                                 1.60
110/020/001  uudddu  -0.024                                 1.60
100/010/002  uuuddd  0.000                                  1.58
100/011/002  uddduu  0.128                                  1.60

The order that is called the lowest from here on, polymorph F3
uuuddd in 100/011/002

Our DFT code, HSE06, polymorph F3, the lowest order, run in supercell 100/011/002
Crystal: 112 atoms, lattice volume = 1566.992 Å³
Magnetization: 0.0000 μB (494.0000 up, 494.0000 down)
Absolute magnetization: 16.8599 μB (∫|ρ↑−ρ↓|, with the PAW one-centre terms)
E sigma→0 (E₀):  -282692.479453 eV

Our DFT code, HSE06, polymorph F3, a rival (udd in 100/010/001), run in supercell 100/011/002
Crystal: 112 atoms, lattice volume = 1566.992 Å³
Magnetization: -4.0000 μB (492.0000 up, 496.0000 down)
Absolute magnetization: 16.8575 μB (∫|ρ↑−ρ↓|, with the PAW one-centre terms)
E sigma→0 (E₀):  -282692.479268 eV

That rival above the lowest order, polymorph F3. It is the closest among the orders that fit one supercell with the lowest, kept their moments before the hybrid and differ from it in the fitted pairs' alignments. The hybrid's difference is rounded to a hundredth of a meV
functional  meV a primitive cell
r²SCAN+U    0.132
HSE06       0.090
other orders that lie below that rival in r²SCAN+U and weren't run in HSE06: 2, the nearest within 0.001 meV of the lowest

The lowest order after its own relaxation in r²SCAN+U+D4, polymorph F3. A supercell has its own k-mesh, so this energy doesn't compare with the primitive cell's
state         atoms  volume (Å³ an atom)  space group  E (eV)        gap (eV)  moments (μB)
lowest order  112    13.991               P1           -283072.1551  1.606     F |m| 0.00 to 0.17 Ru +1.62,+1.61,+1.12,-1.62,-1.61,-1.12



Our DFT code, the lowest of the runs with spin–orbit coupling, polymorph F3. Fully relativistic potentials give this energy a zero of its own.
r²SCAN+U gives a shell that isn't half full too little orbital moment, in an f shell by several times, so its orbital and total moments here are unreliable
Magnetization: |M| = 0.0000 μB,  M = (-0.0000, +0.0000, -0.0000) μB
E sigma→0 (E₀):  -282637.876749 eV
--- Hubbard shell moments (per corrected site; Tr N in electrons; μ in μ_B) ---
  shell 0 (Ru): Tr N=5.4898  μ_S=(+0.7800, +1.6383, -1.2113)  μ_L=(-0.0087, -0.0225, +0.0184)  μ=(+0.7714, +1.6158, -1.1929)
  shell 1 (Ru): Tr N=5.5051  μ_S=(+0.7737, +1.6246, -1.2014)  μ_L=(-0.0105, -0.0206, +0.0149)  μ=(+0.7632, +1.6040, -1.1865)
  shell 2 (Ru): Tr N=5.7877  μ_S=(+0.5588, +1.1730, -0.8661)  μ_L=(+0.0122, +0.0258, -0.0208)  μ=(+0.5710, +1.1988, -0.8869)
  shell 3 (Ru): Tr N=5.4898  μ_S=(-0.7800, -1.6383, +1.2113)  μ_L=(+0.0087, +0.0225, -0.0184)  μ=(-0.7714, -1.6158, +1.1929)
  shell 4 (Ru): Tr N=5.5051  μ_S=(-0.7737, -1.6246, +1.2014)  μ_L=(+0.0105, +0.0206, -0.0149)  μ=(-0.7632, -1.6040, +1.1865)
  (the other shells' lines are left out)

Our DFT code, high-frequency dielectric tensor by linear response in HSE06, polymorph F3, and the hybrid's share of exact exchange
  2.517    0.005   -0.000
  0.005    2.567   -0.021
 -0.000   -0.021    2.604
3 / trace = 3 / 7.688 = 0.39

On the structure relaxed in r2SCAN+EpsX+D4, polymorph F3 (112 atoms, P1, 13.754 Å³ an atom). The gaps are between the points of a coarse k-mesh, and so are upper limits
method and order                E (eV)         gap (eV)  net moment (μB)  moments (μB)
r2SCAN+EpsX+D4, lowest order    -282958.81268  4.559     0.0              F |m| 0.00 to 0.16 Ru +1.67,+1.67,+1.14,-1.67,-1.67,-1.14
r2SCAN+EpsX+D4, parallel spins  -282958.81143  4.552     16.0             F |m| 0.00 to 0.16 Ru +1.67,+1.67,+1.14,+1.67,+1.67,+1.14
HSE06+D4, lowest order          -282704.61845  1.737     0.0              F |m| 0.00 to 0.18 Ru +1.56,+1.56,+1.09,-1.56,-1.56,-1.09

The lowest order's own cell after that relaxation, and its moments over 0.3 μB, polymorph F3
a =   5.2786   0.0043  -0.0087  (Å; length 5.279)
b =   2.0151   9.1333  15.4392  (Å; length 18.051)
c =   1.3446  -9.8474  15.3010  (Å; length 18.246)
element  fractional position   moment (μB)
Ru       0.4639 0.3289 0.2839  +1.67
Ru       0.4361 0.7123 0.0646  +1.67
Ru       0.2127 0.7467 0.2448  +1.14
Ru       0.9639 0.8288 0.7839  -1.67
Ru       0.9361 0.2123 0.5646  -1.67
Ru       0.7127 0.2467 0.7448  -1.14

### Limits

An order is the lowest only among the collinear ones that were tried, and on the one state of the open shells that they started from. Any temperature is for classical spins with fitted couplings. For an open f shell that isn't half filled, those leave out the shell's large anisotropy, and the temperature is no prediction.

## Thermal expansion and heat capacity of polymorph F3

The phonons here are calculated in the learned interatomic potential that was used for the structure search.

A harmonic crystal doesn't expand. A real one does because its frequencies change with strain, so that straining it can lower the phonons' free energy at the cost of some elastic energy. Two routes are taken. The first expands to first order about the static structure, which gives every direction. The second finds the least of the free energy over several volumes, which also gives the bulk modulus against temperature, but it keeps the static shape of the cell at each volume. Neither includes the change of frequency that the phonons' own amplitudes bring.

Polymorph F3 is an ensemble of orderings. The values are for ordering F3-1 (P1, 56 atoms) and ordering F3-3 (P1, 56 atoms), which stand for 80% and 20% of its weight at 300 K, each for itself and for any uncalculated orderings that are assigned to it. Its values are their averages with those weights, scaled to add up to one, at every temperature, and a spread is their weighted standard deviation. Each is a periodic ordering, so disorder within a crystal isn't included.

### Ordering F3-1

The ordering (P1, 56 atoms) was taken from DFT and relaxed again in the learned potential, since phonons need a structure at rest in the forces that are used. Its volume went from 13.752 to 13.874 Å³ per atom, a change of 0.9%, and the furthest that an atom moved within the cell was 0.220 Å. The conventional cell is then a = 5.268, b = 9.809 and c = 15.504 Å, with α = 90.9°, β = 93.4° and γ = 103.6°.

The force constants come from moving each of the 56 atoms of the primitive cell by ±0.02 Å along three axes, in a supercell of 392 atoms whose shortest repeat is 19.1 Å. On a mesh of 12×6×4 wave vectors, which avoids Γ, the frequencies reach 22.19 THz and average 8.89 THz. As interpolated, the lowest is imaginary, at 0.18i THz, and the 0.02% of the modes that are imaginary or under 0.1 THz are left out of every sum.

The softest interpolated modes were calculated again in supercells that hold their wave vectors, which are given in the conventional cell's reciprocal axes.

| q | Atoms in the supercell | Lowest mode as interpolated (THz) | Calculated directly (THz) |
| --- | --- | --- | --- |
| (0, 1/3, 0) | 168 | 0.22i | 0.42 |
| (0, 1/2, 0) | 112 | 0.23i | 0.51 |

The mesh's modes are spread as follows, per atom of the crystal. Each mode is divided among the elements by their shares of its kinetic energy.

| Frequency (THz) | All | F | Ge | Ru | Hg | Pb |
| --- | --- | --- | --- | --- | --- | --- |
| 0.00 to 0.74 | 0.0186 | 0.0066 | 0.0014 | 0.0023 | 0.0027 | 0.0057 |
| 0.74 to 1.48 | 0.1496 | 0.0606 | 0.0085 | 0.0163 | 0.0253 | 0.0388 |
| 1.48 to 2.22 | 0.2086 | 0.0961 | 0.0097 | 0.0187 | 0.0287 | 0.0554 |
| 2.22 to 2.96 | 0.1796 | 0.1063 | 0.0082 | 0.0126 | 0.0230 | 0.0295 |
| 2.96 to 3.70 | 0.1802 | 0.1274 | 0.0109 | 0.0096 | 0.0093 | 0.0230 |
| 3.70 to 4.44 | 0.1714 | 0.1290 | 0.0092 | 0.0082 | 0.0086 | 0.0165 |
| 4.44 to 5.18 | 0.1419 | 0.1142 | 0.0065 | 0.0065 | 0.0031 | 0.0116 |
| 5.18 to 5.92 | 0.1190 | 0.0996 | 0.0061 | 0.0023 | 0.0018 | 0.0093 |
| 5.92 to 6.66 | 0.1404 | 0.1333 | 0.0023 | 0.0015 | 0.0007 | 0.0026 |
| 6.66 to 7.40 | 0.1832 | 0.1725 | 0.0029 | 0.0031 | 0.0008 | 0.0039 |
| 7.40 to 8.14 | 0.1651 | 0.1523 | 0.0030 | 0.0063 | 0.0008 | 0.0026 |
| 8.14 to 8.88 | 0.1496 | 0.1300 | 0.0022 | 0.0152 | 0.0009 | 0.0013 |
| 8.88 to 9.62 | 0.1062 | 0.0917 | 0.0043 | 0.0092 | 0.0004 | 0.0005 |
| 9.62 to 10.36 | 0.0990 | 0.0857 | 0.0113 | 0.0013 | 0.0003 | 0.0004 |
| 10.36 to 11.10 | 0.1000 | 0.0763 | 0.0217 | 0.0007 | 0.0003 | 0.0009 |
| 11.10 to 11.84 | 0.0841 | 0.0666 | 0.0130 | 0.0035 | 0.0003 | 0.0007 |
| 11.84 to 12.58 | 0.0074 | 0.0069 | 0.0004 | 0.0000 | 0.0000 | 0.0001 |
| 12.58 to 13.32 | 0.0283 | 0.0269 | 0.0009 | 0.0001 | 0.0000 | 0.0004 |
| 13.32 to 14.06 | 0.0491 | 0.0474 | 0.0005 | 0.0002 | 0.0000 | 0.0009 |
| 14.06 to 14.80 | 0.0565 | 0.0546 | 0.0005 | 0.0004 | 0.0000 | 0.0010 |
| 14.80 to 15.54 | 0.0487 | 0.0463 | 0.0008 | 0.0007 | 0.0000 | 0.0009 |
| 15.54 to 16.28 | 0.0331 | 0.0304 | 0.0015 | 0.0009 | 0.0000 | 0.0003 |
| 16.28 to 17.01 | 0.0744 | 0.0661 | 0.0043 | 0.0037 | 0.0000 | 0.0003 |
| 17.01 to 17.75 | 0.0781 | 0.0670 | 0.0067 | 0.0042 | 0.0000 | 0.0003 |
| 17.75 to 18.49 | 0.0840 | 0.0707 | 0.0070 | 0.0056 | 0.0000 | 0.0006 |
| 18.49 to 19.23 | 0.0825 | 0.0729 | 0.0038 | 0.0032 | 0.0000 | 0.0025 |
| 19.23 to 19.97 | 0.0950 | 0.0848 | 0.0038 | 0.0048 | 0.0000 | 0.0015 |
| 19.97 to 20.71 | 0.0750 | 0.0641 | 0.0043 | 0.0041 | 0.0000 | 0.0025 |
| 20.71 to 21.45 | 0.0218 | 0.0169 | 0.0008 | 0.0041 | 0.0000 | 0.0000 |
| 21.45 to 22.19 | 0.0696 | 0.0538 | 0.0043 | 0.0114 | 0.0000 | 0.0001 |

#### Heat capacity and entropy

With x = hν/kT, a mode adds k·x²eˣ/(eˣ − 1)² to the heat capacity, k[x/(eˣ − 1) − ln(1 − e⁻ˣ)] to the entropy, and hν/2 + kT ln(1 − e⁻ˣ) to the free energy. These are averaged over the mesh, and given per atom. The mean square frequency is 116.34 THz², which corresponds to a Debye temperature of (h/k)·√(5⟨ν²⟩/3) = 668 K.

| T (K) | Free energy (meV) | Energy (meV) | Entropy (k) | Cv (k) | Cv (J/(g K)) |
| --- | --- | --- | --- | --- | --- |
| 0 | 55.13 | 55.13 | 0.0000 | 0.0000 | 0.0000 |
| 30 | 54.99 | 55.44 | 0.1731 | 0.3296 | 0.0593 |
| 40 | 54.79 | 55.79 | 0.2898 | 0.4883 | 0.0879 |
| 50 | 54.49 | 56.28 | 0.4152 | 0.6405 | 0.1153 |
| 75 | 53.25 | 58.04 | 0.7424 | 0.9888 | 0.1780 |
| 100 | 51.29 | 60.50 | 1.0687 | 1.2851 | 0.2313 |
| 125 | 48.65 | 63.55 | 1.3828 | 1.5320 | 0.2757 |
| 150 | 45.35 | 67.07 | 1.6809 | 1.7386 | 0.3129 |
| 200 | 36.90 | 75.30 | 2.2276 | 2.0592 | 0.3706 |
| 250 | 26.24 | 84.69 | 2.7130 | 2.2867 | 0.4116 |
| 300 | 13.60 | 94.91 | 3.1451 | 2.4485 | 0.4407 |
| 350 | −0.80 | 105.72 | 3.5317 | 2.5648 | 0.4616 |
| 400 | −16.78 | 116.96 | 3.8800 | 2.6499 | 0.4769 |
| 450 | −34.19 | 128.52 | 4.1960 | 2.7134 | 0.4883 |
| 500 | −52.90 | 140.32 | 4.4845 | 2.7616 | 0.4970 |
| 600 | −93.80 | 164.43 | 4.9944 | 2.8284 | 0.5090 |
| 700 | −138.77 | 189.00 | 5.4338 | 2.8710 | 0.5167 |
| 800 | −187.29 | 213.87 | 5.8192 | 2.8997 | 0.5219 |
| 900 | −238.94 | 238.95 | 6.1619 | 2.9198 | 0.5255 |
| 1000 | −293.39 | 264.18 | 6.4703 | 2.9345 | 0.5281 |

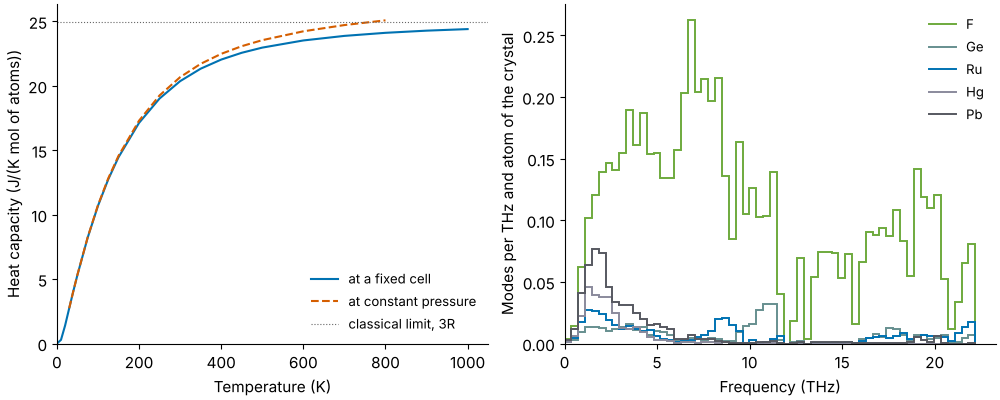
The lattice's heat capacity in ordering F3-1 (left), and the density of the phonons from which it comes, divided among the elements by their shares of each mode's kinetic energy (right). The curve at constant pressure ends before the strain from warming passes 1.7% in the mean or 3% in one direction.

#### Stiffness

The cell was strained by ±0.6% in each of the six Voigt directions, with shears as engineering strains, and its atoms were relaxed each time. x, y and z are the Cartesian axes in which the conventional cell's unit vectors are a = (1.000, 0.000, 0.000), b = (−0.235, 0.972, 0.000), c = (−0.060, −0.031, 0.998). Stresses are in GPa, and positive in tension.

| Strain | xx | yy | zz | yz | xz | xy | Energy (meV/atom) | Largest shift (Å) |
| --- | --- | --- | --- | --- | --- | --- | --- | --- |
| +xx | 0.274 | 0.133 | 0.095 | −0.002 | −0.003 | −0.004 | 0.072 | 0.024 |
| −xx | −0.287 | −0.142 | −0.099 | 0.004 | 0.001 | 0.005 | 0.074 | 0.025 |
| +yy | 0.135 | 0.277 | 0.094 | 0.000 | −0.008 | 0.019 | 0.073 | 0.043 |
| −yy | −0.140 | −0.285 | −0.100 | −0.001 | 0.006 | −0.018 | 0.074 | 0.044 |
| +zz | 0.094 | 0.093 | 0.301 | −0.013 | −0.015 | −0.004 | 0.079 | 0.035 |
| −zz | −0.100 | −0.102 | −0.315 | 0.012 | 0.015 | 0.003 | 0.081 | 0.035 |
| +yz | −0.004 | 0.000 | −0.014 | 0.105 | 0.008 | −0.020 | 0.027 | 0.018 |
| −yz | 0.003 | −0.001 | 0.012 | −0.105 | −0.009 | 0.019 | 0.027 | 0.017 |
| +xz | −0.002 | −0.009 | −0.016 | 0.008 | 0.102 | −0.007 | 0.027 | 0.015 |
| −xz | 0.001 | 0.006 | 0.014 | −0.008 | −0.102 | 0.006 | 0.027 | 0.015 |
| +xy | −0.005 | 0.017 | −0.004 | −0.020 | −0.007 | 0.068 | 0.018 | 0.034 |
| −xy | 0.004 | −0.020 | 0.003 | 0.020 | 0.007 | −0.071 | 0.019 | 0.032 |

Each column of the stiffness is the difference between two such stresses over 0.012. So C₁₁ = (0.274 − (−0.287))/0.012 = 46.8 GPa. Making the matrix symmetric and giving it the relaxed structure's symmetry changes no entry by more than 0.1 GPa.

| C (GPa) | xx | yy | zz | yz | xz | xy |
| --- | --- | --- | --- | --- | --- | --- |
| xx | 46.8 | 23.0 | 16.1 | −0.5 | −0.3 | −0.7 |
| yy | 23.0 | 46.9 | 16.2 | 0.1 | −1.2 | 3.1 |
| zz | 16.1 | 16.2 | 51.3 | −2.2 | −2.5 | −0.6 |
| yz | −0.5 | 0.1 | −2.2 | 17.4 | 1.4 | −3.3 |
| xz | −0.3 | −1.2 | −2.5 | 1.4 | 17.0 | −1.1 |
| xy | −0.7 | 3.1 | −0.6 | −3.3 | −1.1 | 11.6 |

Its least eigenvalue is 9.5 GPa, so it resists every strain. Its inverse is the compliance S, and one over the sum of S's upper left nine entries is the static bulk modulus under even pressure, 28.2 GPa.

#### Grüneisen parameters

The force constants were calculated again in each of the twelve strained cells. A mode with eigenvector e and angular frequency ω then has γᵢ = −⟨e|∂D/∂εᵢ|e⟩/(2ω²) = −∂ln ω/∂εᵢ, where D is the dynamical matrix, and its volume parameter is the mean of γ along x, y and z. The optical modes at Γ are these. Modes within 0.005 THz share their mean. No separate long-range electric term is added to the phonons, so the splitting of longitudinal from transverse optical modes is missing at Γ and rough near it.

| Mode | THz | Mostly | γ xx | γ yy | γ zz | γ volume |
| --- | --- | --- | --- | --- | --- | --- |
| 4 | 0.84 | F 53% | 0.17 | 2.57 | −1.17 | 0.52 |
| 5 | 0.89 | F 46% | 0.66 | 2.08 | 2.52 | 1.75 |
| 6 | 0.96 | F 39% | 1.37 | 0.53 | 2.60 | 1.50 |
| 7 | 1.10 | F 39% | 0.53 | 0.27 | 2.08 | 0.96 |
| 8 | 1.19 | F 50% | 1.50 | 1.30 | 3.79 | 2.20 |
| 9 | 1.32 | F 51% | 0.81 | −0.72 | 1.54 | 0.54 |
| 10 | 1.38 | F 43% | 0.57 | 1.32 | 2.40 | 1.43 |
| 11 | 1.45 | F 55% | 0.02 | 0.77 | 0.29 | 0.36 |
| 12 | 1.52 | F 51% | 1.98 | 1.48 | 2.28 | 1.91 |
| 13 | 1.59 | F 47% | 0.59 | 1.29 | 1.84 | 1.24 |
| 14 | 1.61 | F 55% | 0.40 | 1.90 | 1.35 | 1.22 |
| 15 | 1.67 | F 47% | −0.06 | 1.71 | 1.07 | 0.91 |
| 16 | 1.73 | Pb 55% | 0.78 | 1.45 | −0.05 | 0.73 |
| 17 | 1.83 | F 48% | 1.32 | 2.06 | 1.91 | 1.76 |
| 18 | 1.93 | F 50% | 0.25 | 1.01 | 0.02 | 0.43 |
| 19 | 1.97 | Pb 43% | 0.50 | 1.03 | 0.66 | 0.73 |
| 20 | 2.02 | F 59% | 1.00 | 1.05 | 2.99 | 1.68 |
| 21 | 2.09 | F 49% | 0.27 | 0.47 | 0.57 | 0.43 |
| 22 | 2.12 | F 48% | 1.55 | 2.10 | 1.11 | 1.59 |
| 23 | 2.18 | F 58% | 0.13 | 0.69 | 0.42 | 0.42 |
| 24 | 2.34 | F 57% | 0.97 | 2.47 | 1.49 | 1.64 |
| 25 | 2.42 | F 63% | 1.79 | 2.31 | 2.28 | 2.13 |
| 26 | 2.45 | F 54% | 0.91 | 1.56 | 1.19 | 1.22 |
| 27 | 2.54 | F 49% | 0.80 | 1.46 | 0.46 | 0.91 |
| 28 | 2.57 | F 59% | 0.36 | 0.68 | 1.31 | 0.78 |
| 29 | 2.64 | F 69% | 1.13 | 1.49 | 2.40 | 1.68 |
| 30 | 2.73 | F 64% | 0.98 | 2.25 | 2.17 | 1.80 |
| 31 | 2.79 | F 62% | 1.79 | 1.30 | 2.08 | 1.72 |
| 32 | 2.87 | F 66% | 1.67 | 1.63 | 2.26 | 1.85 |
| 33 | 2.91 | F 69% | 1.05 | 1.15 | 0.92 | 1.04 |
| 34 | 3.12 | F 70% | 1.07 | 1.79 | 2.29 | 1.72 |
| 35 | 3.17 | F 62% | 0.42 | 1.03 | 0.95 | 0.80 |
| 36 | 3.20 | F 84% | 0.64 | 1.15 | 1.51 | 1.10 |
| 37 | 3.33 | F 59% | 1.38 | 0.86 | 1.72 | 1.32 |
| 38 | 3.42 | F 77% | 2.01 | 1.61 | 1.38 | 1.67 |
| 39 | 3.44 | F 68% | 1.26 | 0.85 | 1.58 | 1.23 |
| 40 | 3.53 | F 60% | 0.88 | 1.10 | 1.39 | 1.12 |
| 41 | 3.54 | F 70% | 0.94 | 0.99 | 1.51 | 1.15 |
| 42 | 3.64 | F 73% | 0.49 | 0.98 | 1.03 | 0.83 |
| 43 | 3.75 | F 75% | 1.46 | 0.38 | 1.06 | 0.97 |
| 44 | 3.91 | F 77% | 0.90 | 0.96 | 1.00 | 0.95 |
| 45 | 3.95 | F 70% | 1.58 | 0.86 | 1.84 | 1.43 |
| 46 | 4.03 | F 76% | 0.60 | 0.45 | 0.83 | 0.63 |
| 47 | 4.10 | F 72% | 0.34 | 0.26 | 0.91 | 0.50 |
| 48 | 4.20 | F 72% | 0.71 | 0.66 | 1.23 | 0.87 |
| 49 | 4.22 | F 77% | 0.79 | 0.81 | 1.52 | 1.04 |
| 50 | 4.31 | F 81% | 0.54 | 0.63 | 0.66 | 0.61 |
| 51 | 4.38 | F 81% | 0.42 | 1.26 | 0.87 | 0.85 |
| 52 | 4.46 | F 84% | 0.90 | 0.85 | 0.25 | 0.67 |
| 53 | 4.62 | F 77% | 0.44 | 1.02 | 0.62 | 0.69 |
| 54 | 4.74 | F 76% | 0.85 | 0.87 | 0.76 | 0.82 |
| 55 | 4.84 | F 83% | 0.29 | 0.56 | 0.48 | 0.45 |
| 56 | 4.87 | F 82% | 0.58 | 1.19 | 0.86 | 0.88 |
| 57 | 5.02 | F 85% | 0.32 | 0.64 | 0.61 | 0.52 |
| 58 | 5.19 | F 78% | 0.31 | 0.69 | 0.58 | 0.53 |
| 59 | 5.23 | F 78% | 0.11 | 0.21 | 0.46 | 0.26 |
| 60 | 5.27 | F 85% | 0.74 | 1.20 | 0.85 | 0.93 |
| 61 | 5.52 | F 75% | 0.45 | 0.78 | 1.11 | 0.78 |
| 62 | 5.54 | F 81% | 0.51 | 0.30 | 0.57 | 0.46 |
| 63 | 5.58 | F 84% | 0.86 | 1.39 | 0.14 | 0.80 |
| 64 | 5.67 | F 90% | 0.35 | 0.71 | 0.55 | 0.54 |
| 65 | 5.80 | F 88% | 0.74 | 0.90 | 0.44 | 0.69 |
| 66 | 5.90 | F 93% | 0.26 | 0.53 | 0.82 | 0.54 |
| 67 | 6.05 | F 95% | 0.25 | 0.53 | 0.65 | 0.48 |
| 68 | 6.13 | F 88% | 0.21 | 0.53 | 0.74 | 0.50 |
| 69 | 6.21 | F 96% | −0.03 | 0.17 | 0.67 | 0.27 |
| 70 | 6.42 | F 94% | 0.38 | 0.57 | 0.72 | 0.56 |
| 71 | 6.45 | F 89% | 1.11 | −0.18 | 0.50 | 0.48 |
| 72 | 6.46 | F 96% | 0.16 | 0.42 | 0.47 | 0.35 |
| 73 | 6.56 | F 94% | 0.25 | 0.17 | 0.08 | 0.17 |
| 74 | 6.65 | F 96% | 0.30 | 0.22 | 0.56 | 0.36 |
| 75 | 6.69 | F 95% | 0.13 | 0.31 | 0.79 | 0.41 |
| 76 | 6.78 | F 94% | 0.12 | 0.71 | 0.63 | 0.48 |
| 77 | 6.81 | F 95% | 0.35 | 0.48 | 0.40 | 0.41 |
| 78 | 6.93 | F 94% | 0.37 | 0.65 | 0.35 | 0.46 |
| 79 | 7.02 | F 91% | 0.44 | 1.06 | 0.66 | 0.72 |
| 80 | 7.03 | F 95% | 0.46 | 0.29 | 0.34 | 0.36 |
| 81 | 7.12 | F 92% | 0.24 | 0.67 | 0.55 | 0.49 |
| 82 | 7.18 | F 93% | 0.33 | 0.63 | 0.68 | 0.55 |
| 83 | 7.27 | F 95% | 0.51 | 0.73 | 0.83 | 0.69 |
| 84 | 7.39 | F 94% | 0.53 | 0.96 | 0.95 | 0.81 |
| 85 | 7.50 | F 92% | 0.55 | 0.06 | 0.37 | 0.33 |
| 86 | 7.55 | F 94% | 0.35 | 0.55 | 0.49 | 0.46 |
| 87 | 7.64 | F 95% | 0.48 | 0.76 | 0.74 | 0.66 |
| 88 | 7.73 | F 92% | 0.42 | 0.94 | 0.23 | 0.53 |
| 89 | 7.84 | F 92% | 0.43 | 0.45 | 0.75 | 0.54 |
| 90 | 7.95 | F 90% | 0.34 | 0.24 | 0.40 | 0.33 |
| 91 | 8.01 | F 90% | 0.45 | 1.28 | 0.68 | 0.80 |
| 92 | 8.08 | F 83% | 0.44 | 0.42 | 0.41 | 0.42 |
| 93 | 8.15 | F 95% | 0.44 | 0.64 | 0.91 | 0.66 |
| 94 | 8.27 | F 97% | 0.59 | 1.05 | 0.78 | 0.81 |
| 95 | 8.31 | F 95% | 0.93 | 1.03 | 0.61 | 0.86 |
| 96 | 8.34 | F 76% | 0.36 | 0.48 | 0.27 | 0.37 |
| 97 | 8.44 | F 97% | 0.70 | 1.38 | 0.70 | 0.92 |
| 98 | 8.50 | F 88% | 0.57 | 0.43 | 0.48 | 0.50 |
| 99 | 8.71 | F 81% | 0.33 | 0.52 | 0.55 | 0.47 |
| 100 | 8.77 | F 78% | 0.43 | 0.24 | 0.29 | 0.32 |
| 101 | 8.83 | F 86% | 0.80 | 0.91 | 0.49 | 0.73 |
| 102 | 8.95 | F 82% | 0.19 | 0.53 | 0.78 | 0.50 |
| 103 | 8.99 | F 86% | 0.15 | 0.56 | 0.35 | 0.35 |
| 104 | 9.29 | F 80% | 0.43 | 0.50 | 0.47 | 0.47 |
| 105 | 9.31 | F 81% | 0.28 | 0.36 | 0.41 | 0.35 |
| 106 | 9.50 | F 91% | 0.41 | 0.41 | 0.58 | 0.47 |
| 107 | 9.56 | F 91% | 0.42 | 0.42 | 0.72 | 0.52 |
| 108 | 9.67 | F 94% | 0.03 | 0.65 | 0.31 | 0.33 |
| 109 | 9.77 | F 85% | 0.23 | 0.37 | 0.42 | 0.34 |
| 110 | 10.02 | F 86% | 0.39 | 0.87 | 0.68 | 0.65 |
| 111 | 10.14 | F 88% | 0.50 | 0.85 | 0.96 | 0.77 |
| 112 | 10.17 | F 87% | 0.22 | 0.46 | 0.44 | 0.38 |
| 113 | 10.28 | F 72% | 0.09 | 0.17 | 0.29 | 0.18 |
| 114 | 10.49 | F 79% | 0.55 | 0.59 | 0.62 | 0.59 |
| 115 | 10.51 | F 84% | 0.21 | 0.28 | 0.33 | 0.27 |
| 116 | 10.66 | F 81% | 0.36 | 0.54 | 0.42 | 0.44 |
| 117 | 10.80 | F 74% | 0.35 | 0.28 | 0.82 | 0.48 |
| 118 | 10.94 | F 77% | 0.38 | 0.28 | 0.77 | 0.48 |
| 119 | 11.14 | F 79% | 0.20 | 0.21 | 0.52 | 0.31 |
| 120 | 11.19 | F 76% | 0.28 | 0.38 | 0.43 | 0.36 |
| 121 | 11.25 | F 83% | 0.28 | 0.59 | 0.31 | 0.39 |
| 122 | 11.29 | F 74% | 0.16 | 0.44 | 0.30 | 0.30 |
| 123 | 11.74 | F 82% | 0.35 | 0.43 | 0.97 | 0.58 |
| 124 | 12.53 | F 93% | 0.36 | 0.17 | 0.44 | 0.32 |
| 125 | 12.91 | F 96% | 0.53 | 0.24 | 0.39 | 0.39 |
| 126 | 13.42 | F 97% | 0.47 | 0.15 | 0.30 | 0.31 |
| 127 | 13.59 | F 94% | 0.61 | 0.68 | 0.28 | 0.52 |
| 128 | 13.95 | F 99% | 0.51 | 0.49 | 0.59 | 0.53 |
| 129 | 14.12 | F 98% | 0.51 | 0.43 | 0.57 | 0.51 |
| 130 | 14.21 | F 97% | 0.62 | 0.58 | 0.34 | 0.51 |
| 131 | 14.48 | F 95% | 0.40 | 0.34 | 0.20 | 0.32 |
| 132 | 14.93 | F 96% | 0.52 | 0.80 | 0.38 | 0.57 |
| 133 | 15.17 | F 94% | 0.66 | 0.73 | 0.23 | 0.54 |
| 134 | 15.57 | F 93% | 0.18 | 0.26 | 0.41 | 0.28 |
| 135 | 16.08 | F 89% | 0.35 | 0.55 | 0.31 | 0.40 |
| 136 | 16.32 | F 91% | 0.46 | 0.31 | 0.77 | 0.51 |
| 137 | 16.37 | F 94% | 0.51 | −0.17 | −0.23 | 0.04 |
| 138 | 16.59 | F 89% | 0.20 | 0.29 | 0.64 | 0.38 |
| 139 | 16.69 | F 88% | 0.39 | 0.43 | 0.80 | 0.54 |
| 140 | 16.80 | F 84% | 0.27 | 0.36 | 0.25 | 0.29 |
| 141 | 17.14 | F 90% | 0.05 | −0.04 | 0.29 | 0.10 |
| 142 | 17.25 | F 91% | 0.34 | 0.34 | 0.51 | 0.40 |
| 143 | 17.55 | F 81% | 0.40 | 0.54 | 0.56 | 0.50 |
| 144 | 17.62 | F 81% | 0.34 | 0.48 | 0.64 | 0.49 |
| 145 | 17.88 | F 83% | 0.29 | 0.17 | 0.45 | 0.30 |
| 146 | 17.92 | F 87% | 0.22 | 0.26 | 0.44 | 0.31 |
| 147 | 18.12 | F 77% | 0.23 | 0.33 | 0.35 | 0.30 |
| 148 | 18.28 | F 86% | 0.31 | 0.16 | 0.40 | 0.29 |
| 149 | 18.45 | F 82% | 0.29 | 0.37 | 0.32 | 0.33 |
| 150 | 18.71 | F 88% | 0.35 | 0.00 | 0.17 | 0.17 |
| 151 | 18.90 | F 85% | 0.09 | 0.09 | 0.05 | 0.08 |
| 152 | 19.05 | F 89% | 0.35 | 0.14 | 0.07 | 0.19 |
| 153 | 19.08 | F 91% | 0.34 | 0.20 | 0.22 | 0.25 |
| 154 | 19.27 | F 88% | 0.22 | 0.16 | 0.06 | 0.14 |
| 155 | 19.44 | F 87% | 0.26 | 0.12 | 0.15 | 0.18 |
| 156 | 19.48 | F 89% | 0.36 | 0.11 | 0.21 | 0.22 |
| 157 | 19.57 | F 91% | 0.21 | 0.24 | 0.20 | 0.22 |
| 158 | 19.79 | F 92% | 0.17 | 0.18 | −0.05 | 0.10 |
| 159 | 20.01 | F 93% | 0.14 | 0.14 | −0.02 | 0.09 |
| 160 | 20.08 | F 94% | 0.15 | 0.10 | −0.10 | 0.05 |
| 161 | 20.17 | F 87% | 0.26 | 0.29 | 0.11 | 0.22 |
| 162 | 20.40 | F 84% | 0.17 | 0.16 | −0.01 | 0.11 |
| 163 | 20.74 | F 81% | 0.29 | 0.32 | 0.17 | 0.26 |
| 164 | 21.27 | F 76% | 0.14 | 0.08 | 0.00 | 0.07 |
| 165 | 21.47 | F 78% | 0.14 | 0.09 | −0.02 | 0.07 |
| 166 | 21.70 | F 76% | 0.20 | 0.02 | 0.05 | 0.09 |
| 167 | 21.88 | F 78% | 0.17 | 0.22 | 0.08 | 0.16 |
| 168 | 22.18 | F 78% | 0.16 | 0.18 | 0.20 | 0.18 |

Over the whole mesh, with the branches numbered by frequency at each wave vector:

| Branch | Range (THz) | Mean γ | Its standard deviation | Heat capacity at 300 K (k) | Mostly |
| --- | --- | --- | --- | --- | --- |
| 1 | 0.18i to 0.97 | 1.68 | 1.50 | 0.964 | F 37% |
| 2 | 0.14 to 1.13 | 1.29 | 0.89 | 0.998 | F 38% |
| 3 | 0.34 to 1.22 | 1.34 | 0.78 | 0.998 | F 38% |
| 4 | 0.67 to 1.27 | 1.06 | 0.59 | 0.998 | F 39% |
| 5 | 0.76 to 1.36 | 1.26 | 0.56 | 0.997 | F 41% |
| 6 | 0.95 to 1.40 | 1.28 | 0.56 | 0.997 | F 40% |
| 7 | 1.02 to 1.47 | 1.13 | 0.53 | 0.997 | F 39% |
| 8 | 1.11 to 1.55 | 1.18 | 0.49 | 0.996 | F 40% |
| 9 | 1.21 to 1.60 | 1.04 | 0.49 | 0.996 | F 40% |
| 10 | 1.31 to 1.65 | 1.20 | 0.56 | 0.995 | F 43% |
| 11 | 1.38 to 1.68 | 1.39 | 0.52 | 0.995 | F 45% |
| 12 | 1.44 to 1.75 | 1.29 | 0.50 | 0.994 | F 43% |
| 13 | 1.53 to 1.83 | 1.21 | 0.44 | 0.994 | F 43% |
| 14 | 1.61 to 1.89 | 1.25 | 0.42 | 0.994 | F 45% |
| 15 | 1.64 to 1.95 | 1.23 | 0.47 | 0.993 | F 43% |
| 16 | 1.73 to 1.98 | 1.40 | 0.40 | 0.993 | F 45% |
| 17 | 1.81 to 2.04 | 1.45 | 0.51 | 0.992 | F 47% |
| 18 | 1.85 to 2.09 | 1.21 | 0.44 | 0.992 | F 49% |
| 19 | 1.93 to 2.14 | 1.46 | 0.52 | 0.991 | F 50% |
| 20 | 1.98 to 2.22 | 1.32 | 0.62 | 0.991 | F 50% |
| 21 | 2.04 to 2.26 | 1.37 | 0.57 | 0.990 | F 52% |
| 22 | 2.13 to 2.35 | 1.38 | 0.45 | 0.989 | F 54% |
| 23 | 2.18 to 2.39 | 1.31 | 0.38 | 0.989 | F 56% |
| 24 | 2.24 to 2.47 | 1.35 | 0.30 | 0.988 | F 59% |
| 25 | 2.30 to 2.55 | 1.44 | 0.30 | 0.987 | F 57% |
| 26 | 2.38 to 2.62 | 1.30 | 0.32 | 0.987 | F 56% |
| 27 | 2.48 to 2.70 | 1.27 | 0.23 | 0.986 | F 57% |
| 28 | 2.57 to 2.79 | 1.45 | 0.28 | 0.985 | F 61% |
| 29 | 2.64 to 2.88 | 1.47 | 0.26 | 0.984 | F 62% |
| 30 | 2.70 to 2.99 | 1.54 | 0.25 | 0.983 | F 64% |
| 31 | 2.77 to 3.08 | 1.41 | 0.32 | 0.982 | F 65% |
| 32 | 2.85 to 3.15 | 1.57 | 0.31 | 0.981 | F 67% |
| 33 | 2.91 to 3.23 | 1.44 | 0.25 | 0.980 | F 68% |
| 34 | 3.00 to 3.29 | 1.47 | 0.25 | 0.979 | F 70% |
| 35 | 3.15 to 3.36 | 1.30 | 0.28 | 0.978 | F 70% |
| 36 | 3.21 to 3.40 | 1.17 | 0.22 | 0.977 | F 70% |
| 37 | 3.28 to 3.45 | 1.33 | 0.22 | 0.976 | F 72% |
| 38 | 3.36 to 3.51 | 1.20 | 0.23 | 0.975 | F 72% |
| 39 | 3.40 to 3.57 | 1.15 | 0.19 | 0.974 | F 72% |
| 40 | 3.46 to 3.65 | 1.20 | 0.13 | 0.973 | F 73% |
| 41 | 3.54 to 3.71 | 1.31 | 0.21 | 0.973 | F 72% |
| 42 | 3.65 to 3.79 | 1.11 | 0.32 | 0.971 | F 73% |
| 43 | 3.73 to 3.89 | 1.05 | 0.21 | 0.970 | F 72% |
| 44 | 3.85 to 3.95 | 1.14 | 0.20 | 0.968 | F 72% |
| 45 | 3.92 to 4.05 | 1.12 | 0.13 | 0.967 | F 71% |
| 46 | 4.00 to 4.09 | 0.78 | 0.18 | 0.966 | F 75% |
| 47 | 4.07 to 4.17 | 0.77 | 0.18 | 0.964 | F 78% |
| 48 | 4.13 to 4.27 | 0.83 | 0.14 | 0.963 | F 79% |
| 49 | 4.23 to 4.37 | 0.91 | 0.17 | 0.962 | F 79% |
| 50 | 4.31 to 4.42 | 0.85 | 0.15 | 0.960 | F 78% |
| 51 | 4.35 to 4.48 | 0.85 | 0.14 | 0.960 | F 77% |
| 52 | 4.44 to 4.58 | 0.85 | 0.15 | 0.958 | F 79% |
| 53 | 4.53 to 4.66 | 0.77 | 0.14 | 0.956 | F 79% |
| 54 | 4.60 to 4.79 | 0.83 | 0.15 | 0.954 | F 82% |
| 55 | 4.73 to 4.84 | 0.70 | 0.12 | 0.952 | F 79% |
| 56 | 4.76 to 4.94 | 0.82 | 0.08 | 0.951 | F 81% |
| 57 | 4.85 to 5.03 | 0.69 | 0.11 | 0.949 | F 80% |
| 58 | 4.95 to 5.19 | 0.61 | 0.09 | 0.948 | F 85% |
| 59 | 5.01 to 5.25 | 0.76 | 0.12 | 0.945 | F 78% |
| 60 | 5.13 to 5.37 | 0.70 | 0.08 | 0.943 | F 81% |
| 61 | 5.32 to 5.51 | 0.69 | 0.14 | 0.940 | F 82% |
| 62 | 5.35 to 5.55 | 0.54 | 0.13 | 0.938 | F 84% |
| 63 | 5.53 to 5.63 | 0.50 | 0.11 | 0.936 | F 84% |
| 64 | 5.62 to 5.70 | 0.41 | 0.13 | 0.934 | F 84% |
| 65 | 5.67 to 5.91 | 0.50 | 0.11 | 0.932 | F 86% |
| 66 | 5.87 to 5.98 | 0.61 | 0.07 | 0.928 | F 90% |
| 67 | 6.02 to 6.14 | 0.51 | 0.08 | 0.925 | F 94% |
| 68 | 6.11 to 6.22 | 0.42 | 0.05 | 0.923 | F 96% |
| 69 | 6.20 to 6.31 | 0.44 | 0.09 | 0.921 | F 96% |
| 70 | 6.31 to 6.42 | 0.38 | 0.10 | 0.918 | F 94% |
| 71 | 6.44 to 6.49 | 0.34 | 0.06 | 0.915 | F 97% |
| 72 | 6.46 to 6.59 | 0.25 | 0.10 | 0.913 | F 96% |
| 73 | 6.55 to 6.66 | 0.42 | 0.10 | 0.912 | F 94% |
| 74 | 6.61 to 6.71 | 0.41 | 0.08 | 0.910 | F 95% |
| 75 | 6.68 to 6.76 | 0.38 | 0.10 | 0.909 | F 95% |
| 76 | 6.74 to 6.81 | 0.42 | 0.08 | 0.908 | F 95% |
| 77 | 6.79 to 6.88 | 0.51 | 0.11 | 0.906 | F 93% |
| 78 | 6.84 to 6.96 | 0.45 | 0.08 | 0.904 | F 94% |
| 79 | 6.96 to 7.02 | 0.47 | 0.15 | 0.902 | F 95% |
| 80 | 7.02 to 7.09 | 0.58 | 0.08 | 0.900 | F 93% |
| 81 | 7.08 to 7.17 | 0.55 | 0.06 | 0.899 | F 93% |
| 82 | 7.17 to 7.26 | 0.60 | 0.05 | 0.896 | F 94% |
| 83 | 7.25 to 7.31 | 0.67 | 0.06 | 0.894 | F 96% |
| 84 | 7.31 to 7.44 | 0.59 | 0.13 | 0.891 | F 93% |
| 85 | 7.45 to 7.53 | 0.58 | 0.13 | 0.888 | F 93% |
| 86 | 7.53 to 7.58 | 0.58 | 0.14 | 0.887 | F 94% |
| 87 | 7.56 to 7.64 | 0.61 | 0.10 | 0.886 | F 94% |
| 88 | 7.62 to 7.75 | 0.48 | 0.09 | 0.883 | F 94% |
| 89 | 7.72 to 7.84 | 0.53 | 0.09 | 0.880 | F 92% |
| 90 | 7.80 to 7.95 | 0.45 | 0.13 | 0.878 | F 92% |
| 91 | 7.92 to 8.05 | 0.73 | 0.09 | 0.874 | F 93% |
| 92 | 8.02 to 8.11 | 0.73 | 0.11 | 0.872 | F 91% |
| 93 | 8.08 to 8.15 | 0.52 | 0.12 | 0.870 | F 88% |
| 94 | 8.17 to 8.26 | 0.68 | 0.12 | 0.868 | F 92% |
| 95 | 8.22 to 8.31 | 0.71 | 0.07 | 0.866 | F 95% |
| 96 | 8.33 to 8.39 | 0.35 | 0.06 | 0.863 | F 76% |
| 97 | 8.38 to 8.48 | 0.65 | 0.17 | 0.861 | F 91% |
| 98 | 8.43 to 8.53 | 0.69 | 0.19 | 0.860 | F 92% |
| 99 | 8.57 to 8.71 | 0.52 | 0.03 | 0.855 | F 84% |
| 100 | 8.68 to 8.81 | 0.72 | 0.35 | 0.852 | F 86% |
| 101 | 8.78 to 8.84 | 0.39 | 0.17 | 0.850 | F 80% |
| 102 | 8.86 to 8.97 | 0.36 | 0.17 | 0.847 | F 84% |
| 103 | 8.98 to 9.12 | 0.43 | 0.04 | 0.842 | F 82% |
| 104 | 9.21 to 9.30 | 0.42 | 0.06 | 0.836 | F 80% |
| 105 | 9.31 to 9.37 | 0.35 | 0.07 | 0.833 | F 85% |
| 106 | 9.45 to 9.52 | 0.41 | 0.04 | 0.828 | F 94% |
| 107 | 9.51 to 9.59 | 0.49 | 0.03 | 0.826 | F 91% |
| 108 | 9.60 to 9.67 | 0.31 | 0.02 | 0.823 | F 96% |
| 109 | 9.72 to 9.77 | 0.38 | 0.03 | 0.820 | F 81% |
| 110 | 9.87 to 10.02 | 0.48 | 0.05 | 0.813 | F 84% |
| 111 | 10.08 to 10.15 | 0.38 | 0.14 | 0.808 | F 88% |
| 112 | 10.15 to 10.21 | 0.86 | 0.13 | 0.805 | F 86% |
| 113 | 10.29 to 10.43 | 0.30 | 0.05 | 0.800 | F 86% |
| 114 | 10.42 to 10.50 | 0.49 | 0.09 | 0.796 | F 81% |
| 115 | 10.51 to 10.66 | 0.28 | 0.06 | 0.791 | F 71% |
| 116 | 10.62 to 10.80 | 0.43 | 0.04 | 0.787 | F 80% |
| 117 | 10.79 to 10.97 | 0.40 | 0.06 | 0.781 | F 71% |
| 118 | 10.94 to 11.06 | 0.48 | 0.03 | 0.778 | F 77% |
| 119 | 11.07 to 11.16 | 0.37 | 0.08 | 0.774 | F 74% |
| 120 | 11.16 to 11.22 | 0.31 | 0.02 | 0.771 | F 78% |
| 121 | 11.24 to 11.33 | 0.44 | 0.06 | 0.767 | F 85% |
| 122 | 11.28 to 11.47 | 0.36 | 0.02 | 0.764 | F 75% |
| 123 | 11.74 to 11.79 | 0.59 | 0.00 | 0.750 | F 82% |
| 124 | 12.53 to 12.63 | 0.36 | 0.04 | 0.721 | F 93% |
| 125 | 12.84 to 12.97 | 0.55 | 0.09 | 0.710 | F 97% |
| 126 | 13.34 to 13.67 | 0.35 | 0.05 | 0.688 | F 96% |
| 127 | 13.60 to 14.00 | 0.48 | 0.08 | 0.675 | F 96% |
| 128 | 13.93 to 14.17 | 0.47 | 0.09 | 0.669 | F 97% |
| 129 | 14.10 to 14.48 | 0.60 | 0.06 | 0.659 | F 97% |
| 130 | 14.22 to 14.55 | 0.55 | 0.11 | 0.654 | F 97% |
| 131 | 14.49 to 14.91 | 0.43 | 0.06 | 0.644 | F 95% |
| 132 | 14.76 to 15.21 | 0.51 | 0.10 | 0.632 | F 96% |
| 133 | 15.06 to 15.45 | 0.39 | 0.07 | 0.621 | F 95% |
| 134 | 15.42 to 15.59 | 0.31 | 0.03 | 0.613 | F 95% |
| 135 | 16.08 to 16.12 | 0.35 | 0.05 | 0.592 | F 90% |
| 136 | 16.16 to 16.36 | 0.24 | 0.14 | 0.586 | F 93% |
| 137 | 16.37 to 16.64 | 0.30 | 0.10 | 0.577 | F 90% |
| 138 | 16.55 to 16.71 | 0.33 | 0.09 | 0.572 | F 89% |
| 139 | 16.71 to 16.83 | 0.36 | 0.04 | 0.567 | F 86% |
| 140 | 16.80 to 17.10 | 0.38 | 0.08 | 0.560 | F 88% |
| 141 | 17.05 to 17.27 | 0.36 | 0.11 | 0.554 | F 90% |
| 142 | 17.17 to 17.48 | 0.40 | 0.06 | 0.548 | F 88% |
| 143 | 17.47 to 17.61 | 0.43 | 0.06 | 0.539 | F 83% |
| 144 | 17.60 to 17.76 | 0.41 | 0.06 | 0.534 | F 82% |
| 145 | 17.69 to 17.94 | 0.33 | 0.06 | 0.529 | F 84% |
| 146 | 17.82 to 18.06 | 0.31 | 0.03 | 0.525 | F 85% |
| 147 | 17.97 to 18.23 | 0.28 | 0.03 | 0.520 | F 85% |
| 148 | 18.12 to 18.44 | 0.28 | 0.03 | 0.513 | F 84% |
| 149 | 18.31 to 18.60 | 0.27 | 0.04 | 0.507 | F 83% |
| 150 | 18.64 to 18.80 | 0.16 | 0.02 | 0.498 | F 88% |
| 151 | 18.84 to 18.98 | 0.17 | 0.05 | 0.490 | F 88% |
| 152 | 18.97 to 19.08 | 0.20 | 0.02 | 0.487 | F 89% |
| 153 | 19.07 to 19.21 | 0.20 | 0.03 | 0.483 | F 88% |
| 154 | 19.15 to 19.38 | 0.19 | 0.03 | 0.479 | F 88% |
| 155 | 19.23 to 19.45 | 0.19 | 0.01 | 0.475 | F 86% |
| 156 | 19.48 to 19.62 | 0.24 | 0.02 | 0.469 | F 89% |
| 157 | 19.54 to 19.77 | 0.24 | 0.02 | 0.465 | F 91% |
| 158 | 19.77 to 19.85 | 0.09 | 0.07 | 0.460 | F 92% |
| 159 | 19.85 to 20.02 | 0.10 | 0.03 | 0.456 | F 90% |
| 160 | 19.98 to 20.08 | 0.04 | 0.01 | 0.453 | F 92% |
| 161 | 20.14 to 20.25 | 0.22 | 0.02 | 0.447 | F 86% |
| 162 | 20.23 to 20.54 | 0.18 | 0.06 | 0.442 | F 83% |
| 163 | 20.46 to 20.75 | 0.26 | 0.04 | 0.433 | F 79% |
| 164 | 21.06 to 21.37 | 0.03 | 0.05 | 0.415 | F 77% |
| 165 | 21.43 to 21.54 | 0.08 | 0.01 | 0.406 | F 80% |
| 166 | 21.54 to 21.88 | 0.10 | 0.02 | 0.398 | F 76% |
| 167 | 21.84 to 22.04 | 0.08 | 0.03 | 0.391 | F 76% |
| 168 | 22.03 to 22.19 | 0.13 | 0.04 | 0.386 | F 77% |

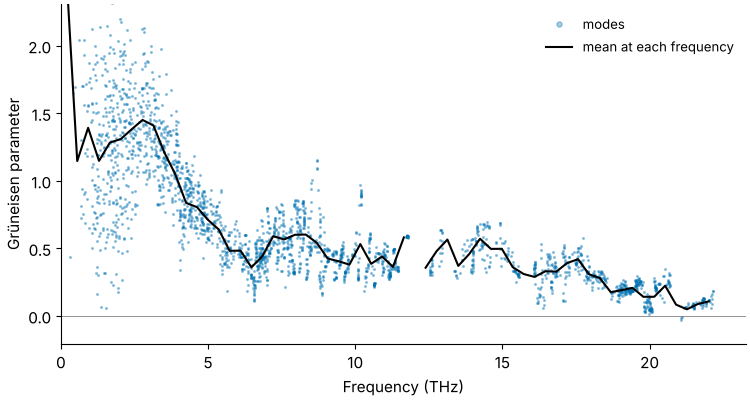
The volume Grüneisen parameters of 2,500 modes of ordering F3-1 picked at random from the mesh, of which 18 lie outside the plot. A positive one softens as the crystal swells. Modes with a negative one hold 0.3% of the heat capacity at 300 K.

#### Expansion to first order

Warming at a fixed cell builds up a thermal pressure, positive in compression, whose slope with temperature is Σ c·γᵢ/V over the modes, where c is a mode's heat capacity. Letting the cell yield turns that into α = S·Σ c·γ/V. At 300 K, Cv = 2.4485 k per atom and V = 13.874 Å³ per atom, so Cv/V = 2.4365 MPa/K.

| Direction | γ, weighted by heat capacity | Thermal pressure's slope (MPa/K) | α (10⁻⁶/K) |
| --- | --- | --- | --- |
| xx | 0.712 | 1.734 | 17.81 |
| yy | 0.739 | 1.800 | 20.63 |
| zz | 0.804 | 1.960 | 27.00 |
| yz | 0.008 | 0.018 | 4.05 |
| xz | 0.064 | 0.157 | 14.67 |
| xy | 0.010 | 0.025 | 1.70 |

The first three add up to a volume coefficient of 65.4×10⁻⁶/K, and the shears are engineering strains. The tensor's principal values are 13.7, 20.2, 31.5×10⁻⁶/K. Zero-point motion alone swells the static cell by 0.99% in volume. The heat capacity at constant pressure adds T·V·α·C·α, which is 0.0372 k per atom at 300 K.

| T (K) | γ = αBV/Cv | α along a (10⁻⁶/K) | along b | along c | α volume | Volume over the static one (%) | Cp (J/(K mol of atoms)) |
| --- | --- | --- | --- | --- | --- | --- | --- |
| 30 | 1.328 | 7.39 | −0.55 | 5.90 | 15.43 | 1.006 | 2.743 |
| 40 | 1.280 | 9.45 | 1.37 | 8.45 | 22.04 | 1.025 | 4.066 |
| 50 | 1.223 | 10.95 | 3.29 | 10.65 | 27.62 | 1.050 | 5.336 |
| 75 | 1.092 | 13.17 | 7.51 | 14.86 | 38.06 | 1.133 | 8.250 |
| 100 | 0.999 | 14.33 | 10.83 | 17.82 | 45.25 | 1.237 | 10.736 |
| 125 | 0.934 | 15.09 | 13.33 | 19.97 | 50.47 | 1.357 | 12.816 |
| 150 | 0.887 | 15.68 | 15.19 | 21.58 | 54.39 | 1.488 | 14.564 |
| 200 | 0.823 | 16.62 | 17.65 | 23.76 | 59.78 | 1.775 | 17.294 |
| 250 | 0.784 | 17.30 | 19.14 | 25.09 | 63.18 | 2.083 | 19.254 |
| 300 | 0.758 | 17.81 | 20.08 | 25.96 | 65.43 | 2.405 | 20.667 |
| 350 | 0.740 | 18.17 | 20.72 | 26.54 | 66.97 | 2.736 | 21.703 |
| 400 | 0.728 | 18.44 | 21.16 | 26.94 | 68.06 | 3.074 | 22.478 |
| 450 | 0.720 | 18.65 | 21.48 | 27.24 | 68.85 | 3.416 | 23.072 |
| 500 | 0.713 | 18.80 | 21.72 | 27.45 | 69.44 | 3.762 | 23.540 |
| 600 | 0.704 | 19.02 | 22.04 | 27.75 | 70.25 | 4.461 | 24.226 |
| 700 | 0.699 | 19.16 | 22.24 | 27.93 | 70.76 | 5.166 | 24.711 |
| 800 | 0.695 | 19.25 | 22.37 | 28.05 | 71.10 | 5.875 | 25.078 |

Under 30 K the mesh is too coarse for the few modes that count. By 900 K the strain from warming has passed 1.7% in the mean or 3% in one direction, and a theory of first order gives no value.

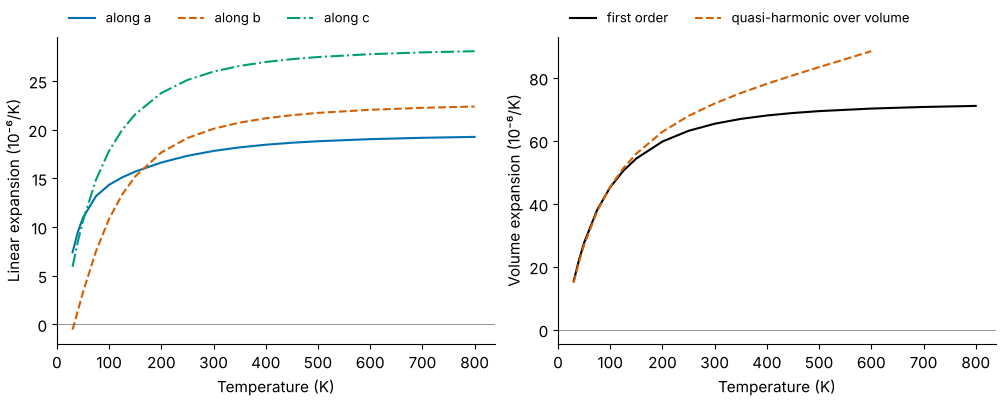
The coefficients of thermal expansion of ordering F3-1, along the conventional cell's axes to first order (left) and of its volume (right). The first-order curves end before the strain from warming passes 1.7% in the mean or 3% in one direction. The quasi-harmonic curve ends where its least free energy leaves the volumes in the fit, or at 1,000 K.

#### The quasi-harmonic approximation over volume

At each of these volumes the cell's shape and the atoms were relaxed in the static potential, and the phonons were calculated again. Energies are in meV per atom, the static one being measured from the static minimum.

| Change (%) | Volume (Å³/atom) | Static energy | Static pressure (GPa) | Lowest mode (THz) | Mean (THz) | Phonons' free energy at 0 K | 300 K | 600 K | 900 K | In the fit |
| --- | --- | --- | --- | --- | --- | --- | --- | --- | --- | --- |
| −3.5 | 13.389 | 1.61 | 1.099 | 0.25i | 9.028 | 56.00 | 15.51 | −90.27 | −233.74 | yes |
| −2.0 | 13.597 | 0.51 | 0.607 | 0.18i | 8.968 | 55.63 | 14.74 | −91.71 | −235.86 | yes |
| −1.0 | 13.736 | 0.13 | 0.293 | 0.18i | 8.928 | 55.38 | 14.18 | −92.74 | −237.39 | yes |
| 0.0 | 13.874 | 0.00 | 0.000 | 0.18i | 8.888 | 55.13 | 13.60 | −93.79 | −238.94 | yes |
| 1.0 | 14.013 | 0.12 | −0.271 | 0.20i | 8.850 | 54.90 | 13.03 | −94.86 | −240.51 | yes |
| 2.0 | 14.152 | 0.46 | −0.520 | 0.21i | 8.814 | 54.68 | 12.48 | −95.86 | −241.97 | yes |
| 3.5 | 14.360 | 1.36 | −0.847 | 0.24i | 8.765 | 54.37 | 11.67 | −97.37 | −244.21 | yes |
| 5.0 | 14.568 | 2.64 | −1.125 | 0.26i | 8.721 | 54.10 | 10.93 | −98.75 | −246.24 | yes |
| 7.0 | 14.846 | 4.86 | −1.402 | 0.33i | 8.669 | 53.78 | 9.97 | −100.56 | −248.89 | no |
| 9.5 | 15.192 | 7.79 | −1.308 | 0.40i | 8.650 | 53.66 | 9.41 | −101.66 | −250.52 | no |

Modes that are imaginary or under 0.1 THz are left out of the sums, and take their entropy with them. So the fit uses the longest run of volumes round the static one in which a real lowest mode keeps a third of its frequency, the share that is left out changes by under 0.05%, the cell relaxed, and the results lie on smooth curves.

The static energy is fitted by a third-order Birch–Murnaghan curve, which gives the calculated pressures within 0.03 GPa, and the phonons' free energy by a parabola, which misses it at 300 K by at most 0.036 meV per atom. Their sum F is least at the equilibrium volume. There B = V·∂²F/∂V², α = (∂s/∂V)/B with s the entropy, and Cp = Cv + T·V·B·α².

| T (K) | Volume (Å³/atom) | B (GPa) | α volume (10⁻⁶/K) | The same to first order | Cp (J/(K mol of atoms)) |
| --- | --- | --- | --- | --- | --- |
| 0 | 14.0079 | 27.1 | 0.0 | 0.0 | 0.000 |
| 50 | 14.0162 | 26.8 | 26.9 | 27.6 | 5.392 |
| 75 | 14.0277 | 26.6 | 37.6 | 38.1 | 8.309 |
| 100 | 14.0421 | 26.3 | 45.4 | 45.3 | 10.796 |
| 125 | 14.0592 | 26.0 | 51.3 | 50.5 | 12.876 |
| 150 | 14.0781 | 25.7 | 55.9 | 54.4 | 14.624 |
| 200 | 14.1199 | 25.1 | 62.9 | 59.8 | 17.354 |
| 250 | 14.1665 | 24.4 | 67.9 | 63.2 | 19.313 |
| 300 | 14.2161 | 23.8 | 71.9 | 65.4 | 20.729 |
| 350 | 14.2685 | 23.2 | 75.2 | 67.0 | 21.768 |
| 400 | 14.3234 | 22.5 | 78.1 | 68.1 | 22.551 |
| 450 | 14.3803 | 21.9 | 80.8 | 68.9 | 23.157 |
| 500 | 14.4395 | 21.3 | 83.4 | 69.4 | 23.639 |
| 600 | 14.5640 | 20.0 | 88.5 | 70.3 | 24.367 |

By 700 K the least free energy has left the volumes in the fit, and no value is given.

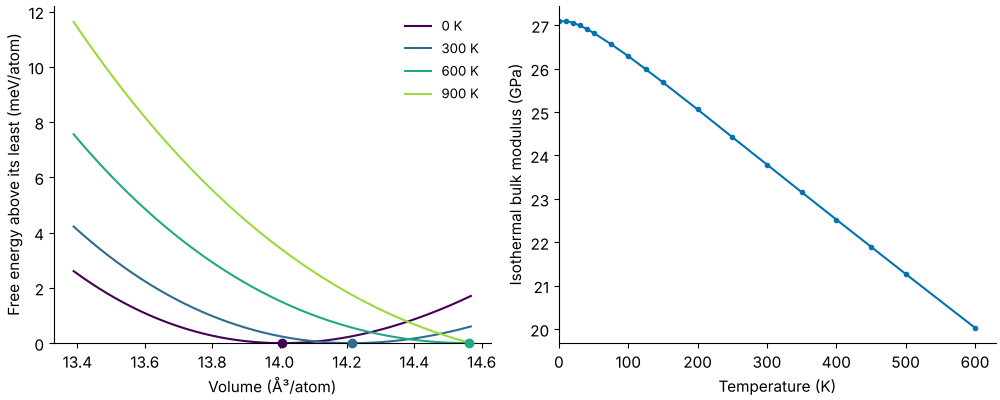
The fitted quasi-harmonic free energy of ordering F3-1 against volume, each curve measured from its own lowest value, with a dot on each minimum that lies inside the range (left). The bulk modulus is the curvature at the minimum (right).

#### Error bars

The first-order calculation was repeated with a supercell of 280 atoms, a mesh of 8×4×2 and strains of ±1.0%. Its lowest mode is 0.54i THz. At 300 K the two runs give the following.

| Run | α along a (10⁻⁶/K) | along b | along c | α volume | γ = αBV/Cv | Static B (GPa) | Cp (J/(K mol of atoms)) | Entropy (J/(K mol of atoms)) |
| --- | --- | --- | --- | --- | --- | --- | --- | --- |
| Main | 17.81 | 20.08 | 25.96 | 65.43 | 0.76 | 28.22 | 20.67 | 26.15 |
| Repeated | 18.51 | 19.93 | 26.99 | 66.43 | 0.77 | 28.21 | 20.63 | 26.03 |

The fit over volume was repeated without an outer volume.

| Fit | B (GPa) | α volume (10⁻⁶/K) |
| --- | --- | --- |
| All volumes | 23.79 | 71.87 |
| Without the smallest | 24.65 | 68.95 |
| Without the largest | 23.44 | 75.68 |

| Value | Source | Arithmetic | Change |
| --- | --- | --- | --- |
| Volume expansion, first order (10⁻⁶/K) | supercell, mesh and strain | 66.43 − 65.43 | 1.00 |
| Volume expansion, first order (10⁻⁶/K) | the two theories | 71.87 − 65.43 | 6.44 |
| Volume expansion, quasi-harmonic over volume (10⁻⁶/K) | the two theories | 65.43 − 71.87 | −6.44 |
| Volume expansion, quasi-harmonic over volume (10⁻⁶/K) | the fit's range | 75.68 − 71.87 | 3.81 |
| Grüneisen parameter, αBV/Cv | supercell, mesh and strain | 0.77 − 0.76 | 0.01 |
| Grüneisen parameter, αBV/Cv | the two theories | 6.44 × 0.0116, which is BV/Cv in 10⁶ K | 0.07 |
| Cp (J/(K mol of atoms)) | supercell, mesh and strain | 20.63 − 20.67 | −0.04 |
| Cp (J/(K mol of atoms)) | the expansion's bar | 2 × 6.52/65.43 × 0.31, which is Cp − Cv | 0.06 |
| Vibrational entropy (J/(K mol of atoms)) | supercell, mesh and strain | 26.03 − 26.15 | −0.12 |
| Static bulk modulus (GPa) | supercell, mesh and strain | 28.21 − 28.22 | −0.01 |
| Bulk modulus, quasi-harmonic over volume (GPa) | the fit's range | 24.65 − 23.79 | 0.86 |

A value's bar is the root of the sum of the squares of its changes, and at least one in the last place that is printed.

### Ordering F3-3

The ordering (P1, 56 atoms) was taken from DFT and relaxed again in the learned potential, since phonons need a structure at rest in the forces that are used. Its volume went from 13.710 to 13.949 Å³ per atom, a change of 1.7%, and the furthest that an atom moved within the cell was 0.247 Å. The conventional cell is then a = 5.311, b = 9.777 and c = 15.567 Å, with α = 91.8°, β = 93.6° and γ = 104.2°.

The force constants come from moving each of the 56 atoms of the primitive cell by ±0.02 Å along three axes, in a supercell of 392 atoms whose shortest repeat is 19.0 Å. On a mesh of 12×6×4 wave vectors, which avoids Γ, the frequencies reach 22.20 THz and average 8.87 THz. As interpolated, the lowest is imaginary, at 0.22i THz, and the 0.03% of the modes that are imaginary or under 0.1 THz are left out of every sum.

The softest interpolated modes were calculated again in supercells that hold their wave vectors, which are given in the conventional cell's reciprocal axes.

| q | Atoms in the supercell | Lowest mode as interpolated (THz) | Calculated directly (THz) |
| --- | --- | --- | --- |
| (−1/21, 5/21, 1/7) | 1176 | 0.22i | 0.37 |
| (0, 1/6, 1/6) | 336 | 0.20i | 0.30 |

The mesh's modes are spread as follows, per atom of the crystal. Each mode is divided among the elements by their shares of its kinetic energy.

| Frequency (THz) | All | F | Ge | Ru | Hg | Pb |
| --- | --- | --- | --- | --- | --- | --- |
| 0.00 to 0.74 | 0.0257 | 0.0087 | 0.0018 | 0.0028 | 0.0037 | 0.0086 |
| 0.74 to 1.48 | 0.1533 | 0.0601 | 0.0085 | 0.0158 | 0.0272 | 0.0417 |
| 1.48 to 2.22 | 0.2106 | 0.1058 | 0.0100 | 0.0199 | 0.0286 | 0.0463 |
| 2.22 to 2.96 | 0.1861 | 0.1091 | 0.0086 | 0.0136 | 0.0204 | 0.0345 |
| 2.96 to 3.70 | 0.1745 | 0.1200 | 0.0114 | 0.0085 | 0.0107 | 0.0238 |
| 3.70 to 4.44 | 0.1629 | 0.1260 | 0.0080 | 0.0072 | 0.0060 | 0.0157 |
| 4.44 to 5.18 | 0.1296 | 0.1046 | 0.0053 | 0.0067 | 0.0025 | 0.0105 |
| 5.18 to 5.92 | 0.1207 | 0.1016 | 0.0061 | 0.0019 | 0.0026 | 0.0084 |
| 5.92 to 6.66 | 0.1726 | 0.1633 | 0.0033 | 0.0017 | 0.0010 | 0.0034 |
| 6.66 to 7.40 | 0.1680 | 0.1575 | 0.0031 | 0.0026 | 0.0009 | 0.0039 |
| 7.40 to 8.14 | 0.1395 | 0.1278 | 0.0029 | 0.0063 | 0.0007 | 0.0019 |
| 8.14 to 8.88 | 0.1637 | 0.1431 | 0.0024 | 0.0161 | 0.0008 | 0.0014 |
| 8.88 to 9.62 | 0.1255 | 0.1091 | 0.0065 | 0.0087 | 0.0005 | 0.0007 |
| 9.62 to 10.36 | 0.0709 | 0.0596 | 0.0099 | 0.0009 | 0.0002 | 0.0003 |
| 10.36 to 11.10 | 0.0858 | 0.0656 | 0.0187 | 0.0003 | 0.0005 | 0.0007 |
| 11.10 to 11.84 | 0.0883 | 0.0714 | 0.0135 | 0.0023 | 0.0003 | 0.0007 |
| 11.84 to 12.58 | 0.0200 | 0.0176 | 0.0012 | 0.0010 | 0.0001 | 0.0001 |
| 12.58 to 13.32 | 0.0336 | 0.0319 | 0.0011 | 0.0001 | 0.0000 | 0.0004 |
| 13.32 to 14.06 | 0.0511 | 0.0494 | 0.0007 | 0.0002 | 0.0000 | 0.0009 |
| 14.06 to 14.80 | 0.0505 | 0.0486 | 0.0006 | 0.0003 | 0.0000 | 0.0010 |
| 14.80 to 15.54 | 0.0378 | 0.0358 | 0.0005 | 0.0006 | 0.0000 | 0.0010 |
| 15.54 to 16.28 | 0.0392 | 0.0353 | 0.0019 | 0.0017 | 0.0000 | 0.0002 |
| 16.28 to 17.02 | 0.0949 | 0.0846 | 0.0039 | 0.0059 | 0.0000 | 0.0004 |
| 17.02 to 17.76 | 0.0665 | 0.0583 | 0.0051 | 0.0028 | 0.0000 | 0.0002 |
| 17.76 to 18.50 | 0.0866 | 0.0727 | 0.0065 | 0.0067 | 0.0000 | 0.0007 |
| 18.50 to 19.24 | 0.1022 | 0.0897 | 0.0051 | 0.0040 | 0.0000 | 0.0033 |
| 19.24 to 19.98 | 0.0663 | 0.0591 | 0.0043 | 0.0022 | 0.0000 | 0.0007 |
| 19.98 to 20.72 | 0.0657 | 0.0567 | 0.0023 | 0.0041 | 0.0000 | 0.0026 |
| 20.72 to 21.46 | 0.0358 | 0.0284 | 0.0031 | 0.0043 | 0.0000 | 0.0001 |
| 21.46 to 22.20 | 0.0713 | 0.0554 | 0.0045 | 0.0113 | 0.0000 | 0.0001 |

#### Heat capacity and entropy

With x = hν/kT, a mode adds k·x²eˣ/(eˣ − 1)² to the heat capacity, k[x/(eˣ − 1) − ln(1 − e⁻ˣ)] to the entropy, and hν/2 + kT ln(1 − e⁻ˣ) to the free energy. These are averaged over the mesh, and given per atom. The mean square frequency is 116.41 THz², which corresponds to a Debye temperature of (h/k)·√(5⟨ν²⟩/3) = 668 K.

| T (K) | Free energy (meV) | Energy (meV) | Entropy (k) | Cv (k) | Cv (J/(g K)) |
| --- | --- | --- | --- | --- | --- |
| 0 | 55.05 | 55.05 | 0.0000 | 0.0000 | 0.0000 |
| 30 | 54.89 | 55.37 | 0.1846 | 0.3412 | 0.0614 |
| 40 | 54.68 | 55.73 | 0.3047 | 0.5001 | 0.0900 |
| 50 | 54.36 | 56.23 | 0.4327 | 0.6513 | 0.1172 |
| 75 | 53.08 | 58.01 | 0.7637 | 0.9964 | 0.1793 |
| 100 | 51.08 | 60.48 | 1.0918 | 1.2899 | 0.2321 |
| 125 | 48.38 | 63.53 | 1.4067 | 1.5348 | 0.2762 |
| 150 | 45.03 | 67.07 | 1.7052 | 1.7402 | 0.3132 |
| 200 | 36.48 | 75.29 | 2.2522 | 2.0595 | 0.3707 |
| 250 | 25.71 | 84.68 | 2.7376 | 2.2866 | 0.4115 |
| 300 | 12.96 | 94.90 | 3.1696 | 2.4482 | 0.4406 |
| 350 | −1.54 | 105.72 | 3.5562 | 2.5644 | 0.4615 |
| 400 | −17.63 | 116.96 | 3.9044 | 2.6495 | 0.4769 |
| 450 | −35.14 | 128.52 | 4.2203 | 2.7129 | 0.4883 |
| 500 | −53.95 | 140.31 | 4.5088 | 2.7611 | 0.4969 |
| 600 | −95.06 | 164.42 | 5.0186 | 2.8279 | 0.5090 |
| 700 | −140.25 | 188.98 | 5.4579 | 2.8706 | 0.5166 |
| 800 | −188.97 | 213.85 | 5.8432 | 2.8992 | 0.5218 |
| 900 | −240.83 | 238.93 | 6.1860 | 2.9194 | 0.5254 |
| 1000 | −295.49 | 264.15 | 6.4943 | 2.9340 | 0.5281 |

#### Stiffness

The cell was strained by ±0.6% in each of the six Voigt directions, with shears as engineering strains, and its atoms were relaxed each time. x, y and z are the Cartesian axes in which the conventional cell's unit vectors are a = (1.000, 0.001, 0.000), b = (−0.246, 0.969, −0.001), c = (−0.064, −0.049, 0.997). Stresses are in GPa, and positive in tension.

| Strain | xx | yy | zz | yz | xz | xy | Energy (meV/atom) | Largest shift (Å) |
| --- | --- | --- | --- | --- | --- | --- | --- | --- |
| +xx | 0.239 | 0.132 | 0.082 | 0.006 | 0.002 | −0.001 | 0.063 | 0.029 |
| −xx | −0.249 | −0.137 | −0.084 | −0.005 | −0.004 | 0.003 | 0.065 | 0.027 |
| +yy | 0.133 | 0.293 | 0.099 | 0.013 | −0.007 | 0.009 | 0.077 | 0.052 |
| −yy | −0.135 | −0.292 | −0.103 | −0.010 | 0.003 | −0.006 | 0.076 | 0.048 |
| +zz | 0.080 | 0.100 | 0.243 | −0.027 | −0.022 | −0.006 | 0.065 | 0.038 |
| −zz | −0.085 | −0.104 | −0.264 | 0.029 | 0.016 | 0.006 | 0.068 | 0.035 |
| +yz | 0.005 | 0.012 | −0.030 | 0.114 | 0.019 | −0.007 | 0.030 | 0.019 |
| −yz | −0.006 | −0.012 | 0.027 | −0.113 | −0.020 | 0.007 | 0.030 | 0.020 |
| +xz | 0.002 | −0.007 | −0.021 | 0.019 | 0.081 | −0.003 | 0.022 | 0.020 |
| −xz | −0.005 | 0.003 | 0.017 | −0.019 | −0.084 | 0.003 | 0.022 | 0.018 |
| +xy | −0.002 | 0.007 | −0.007 | −0.007 | −0.003 | 0.083 | 0.022 | 0.021 |
| −xy | 0.001 | −0.009 | 0.005 | 0.006 | 0.003 | −0.083 | 0.022 | 0.021 |

Each column of the stiffness is the difference between two such stresses over 0.012. So C₁₁ = (0.239 − (−0.249))/0.012 = 40.7 GPa. Making the matrix symmetric and giving it the relaxed structure's symmetry changes no entry by more than 0.1 GPa.

| C (GPa) | xx | yy | zz | yz | xz | xy |
| --- | --- | --- | --- | --- | --- | --- |
| xx | 40.7 | 22.4 | 13.8 | 0.9 | 0.5 | −0.3 |
| yy | 22.4 | 48.7 | 16.9 | 2.0 | −0.9 | 1.3 |
| zz | 13.8 | 16.9 | 42.3 | −4.7 | −3.1 | −1.0 |
| yz | 0.9 | 2.0 | −4.7 | 18.9 | 3.2 | −1.1 |
| xz | 0.5 | −0.9 | −3.1 | 3.2 | 13.8 | −0.5 |
| xy | −0.3 | 1.3 | −1.0 | −1.1 | −0.5 | 13.9 |

Its least eigenvalue is 12.1 GPa, so it resists every strain. Its inverse is the compliance S, and one over the sum of S's upper left nine entries is the static bulk modulus under even pressure, 25.8 GPa.

#### Grüneisen parameters

The force constants were calculated again in each of the twelve strained cells. A mode with eigenvector e and angular frequency ω then has γᵢ = −⟨e|∂D/∂εᵢ|e⟩/(2ω²) = −∂ln ω/∂εᵢ, where D is the dynamical matrix, and its volume parameter is the mean of γ along x, y and z. The optical modes at Γ are these. Modes within 0.005 THz share their mean. No separate long-range electric term is added to the phonons, so the splitting of longitudinal from transverse optical modes is missing at Γ and rough near it.

| Mode | THz | Mostly | γ xx | γ yy | γ zz | γ volume |
| --- | --- | --- | --- | --- | --- | --- |
| 4 | 0.78 | F 48% | −0.77 | −0.24 | 5.07 | 1.35 |
| 5 | 0.92 | F 36% | 2.99 | 3.23 | 7.76 | 4.66 |
| 6 | 0.95 | F 35% | 0.67 | 0.88 | 0.84 | 0.80 |
| 7 | 1.03 | F 40% | −0.45 | −0.86 | −0.25 | −0.52 |
| 8 | 1.24 | F 44% | 1.12 | 2.67 | 4.97 | 2.92 |
| 9 | 1.31 | Pb 43% | −0.28 | −3.16 | −1.39 | −1.61 |
| 10 | 1.38 | F 47% | 0.21 | 1.68 | 0.34 | 0.75 |
| 11 | 1.48 | F 43% | −0.06 | 0.57 | 0.49 | 0.33 |
| 12 | 1.49 | F 55% | −0.64 | 0.17 | 0.34 | −0.04 |
| 13 | 1.50 | F 49% | 1.75 | −1.26 | 5.15 | 1.88 |
| 14 | 1.62 | F 57% | 0.19 | −0.28 | 1.27 | 0.39 |
| 15 | 1.68 | Pb 34% | 1.35 | 3.35 | 2.34 | 2.35 |
| 16 | 1.73 | F 60% | 1.24 | 2.93 | 2.71 | 2.29 |
| 17 | 1.79 | F 61% | 1.11 | 0.19 | 0.60 | 0.64 |
| 18 | 1.83 | F 55% | 1.35 | 0.89 | 2.05 | 1.43 |
| 19 | 1.90 | F 56% | 1.28 | 0.21 | 1.03 | 0.84 |
| 20 | 1.95 | F 50% | 0.87 | −0.11 | 2.09 | 0.95 |
| 21 | 2.08 | F 60% | 0.66 | 1.58 | 0.28 | 0.84 |
| 22 | 2.13 | F 45% | 1.44 | 1.98 | 1.20 | 1.54 |
| 23 | 2.19 | F 60% | 1.28 | 0.90 | 2.28 | 1.49 |
| 24 | 2.24 | F 57% | 1.60 | 0.75 | 1.87 | 1.41 |
| 25 | 2.30 | F 56% | 0.92 | 2.25 | 2.34 | 1.84 |
| 26 | 2.38 | F 64% | 0.49 | 1.04 | 0.89 | 0.81 |
| 27 | 2.51 | F 64% | 1.07 | 0.53 | 1.46 | 1.02 |
| 28 | 2.54 | F 61% | 1.80 | 1.74 | 2.37 | 1.97 |
| 29 | 2.62 | F 54% | 0.38 | 0.80 | 1.34 | 0.84 |
| 30 | 2.68 | F 51% | 0.44 | 0.57 | 1.28 | 0.77 |
| 31 | 2.77 | F 58% | 1.14 | 1.72 | 1.20 | 1.35 |
| 32 | 2.78 | F 53% | 0.83 | 0.19 | 1.75 | 0.92 |
| 33 | 2.90 | F 73% | 1.33 | 1.40 | 2.40 | 1.71 |
| 34 | 2.96 | F 66% | 0.65 | −0.23 | 1.16 | 0.53 |
| 35 | 3.12 | F 71% | 1.30 | 1.48 | 1.65 | 1.48 |
| 36 | 3.15 | F 65% | 1.28 | 1.94 | 2.17 | 1.80 |
| 37 | 3.21 | F 60% | 1.30 | 0.37 | 1.13 | 0.93 |
| 38 | 3.30 | F 78% | 0.73 | 1.77 | 1.13 | 1.21 |
| 39 | 3.42 | F 57% | 1.32 | 1.67 | 1.75 | 1.58 |
| 40 | 3.50 | F 70% | 0.97 | 0.69 | 1.11 | 0.92 |
| 41 | 3.54 | F 69% | 0.85 | 1.33 | 1.81 | 1.33 |
| 42 | 3.57 | F 70% | 1.18 | 1.01 | 1.20 | 1.13 |
| 43 | 3.68 | F 71% | 1.21 | 1.17 | 2.48 | 1.62 |
| 44 | 3.78 | F 81% | 1.06 | 1.46 | 1.42 | 1.31 |
| 45 | 3.94 | F 77% | 1.72 | 1.18 | 1.85 | 1.58 |
| 46 | 4.02 | F 74% | 0.91 | 1.32 | 0.58 | 0.94 |
| 47 | 4.05 | F 82% | 0.73 | 0.52 | 0.80 | 0.68 |
| 48 | 4.19 | F 68% | 0.73 | 0.70 | 1.05 | 0.82 |
| 49 | 4.19 | F 77% | 0.73 | 0.70 | 1.05 | 0.82 |
| 50 | 4.29 | F 86% | 0.04 | 1.19 | 0.89 | 0.71 |
| 51 | 4.34 | F 86% | 0.47 | 0.42 | 0.16 | 0.35 |
| 52 | 4.48 | F 80% | 0.85 | 1.43 | 1.00 | 1.10 |
| 53 | 4.60 | F 79% | 0.53 | 0.83 | 0.37 | 0.58 |
| 54 | 4.70 | F 79% | 0.20 | 0.79 | 0.56 | 0.52 |
| 55 | 4.73 | F 80% | 0.68 | 1.02 | 0.89 | 0.86 |
| 56 | 4.87 | F 79% | 0.38 | 0.93 | 0.52 | 0.61 |
| 57 | 5.08 | F 79% | 0.09 | 0.39 | 0.15 | 0.21 |
| 58 | 5.19 | F 79% | 0.63 | 0.87 | 0.74 | 0.74 |
| 59 | 5.27 | F 82% | 0.37 | 1.78 | 0.63 | 0.93 |
| 60 | 5.32 | F 79% | 0.01 | 0.40 | 0.25 | 0.22 |
| 61 | 5.41 | F 88% | 0.37 | 0.96 | 1.00 | 0.78 |
| 62 | 5.54 | F 84% | 0.83 | 1.82 | 0.33 | 0.99 |
| 63 | 5.64 | F 82% | 0.40 | 0.68 | 0.65 | 0.58 |
| 64 | 5.69 | F 91% | 0.68 | 1.08 | 0.40 | 0.72 |
| 65 | 5.81 | F 88% | 0.74 | 0.68 | 0.37 | 0.60 |
| 66 | 5.87 | F 91% | 0.16 | 0.60 | 0.59 | 0.45 |
| 67 | 6.05 | F 93% | 0.19 | 0.33 | 0.51 | 0.34 |
| 68 | 6.16 | F 95% | 0.25 | 0.30 | 0.46 | 0.34 |
| 69 | 6.22 | F 95% | 0.27 | 0.44 | 0.63 | 0.44 |
| 70 | 6.33 | F 95% | 0.25 | 0.56 | 0.80 | 0.54 |
| 71 | 6.39 | F 95% | 0.29 | 0.48 | 0.54 | 0.44 |
| 72 | 6.43 | F 88% | 1.36 | 0.41 | 0.72 | 0.83 |
| 73 | 6.47 | F 93% | 0.20 | 0.27 | 0.41 | 0.29 |
| 74 | 6.54 | F 95% | 0.44 | 0.50 | 0.69 | 0.55 |
| 75 | 6.62 | F 95% | 0.22 | 0.40 | 0.63 | 0.42 |
| 76 | 6.69 | F 96% | 0.15 | 0.02 | 0.36 | 0.18 |
| 77 | 6.71 | F 94% | 0.02 | 0.64 | 0.39 | 0.35 |
| 78 | 6.85 | F 94% | 0.37 | 0.50 | 0.33 | 0.40 |
| 79 | 6.94 | F 94% | 0.14 | 0.11 | −0.14 | 0.04 |
| 80 | 7.04 | F 88% | 0.18 | 1.30 | 0.53 | 0.67 |
| 81 | 7.08 | F 94% | 0.22 | 0.47 | 0.54 | 0.41 |
| 82 | 7.20 | F 89% | 0.06 | 0.97 | 0.82 | 0.61 |
| 83 | 7.26 | F 96% | 0.29 | 0.60 | 0.60 | 0.49 |
| 84 | 7.35 | F 96% | 0.41 | 0.46 | 0.61 | 0.50 |
| 85 | 7.37 | F 95% | 0.58 | 0.40 | 0.52 | 0.50 |
| 86 | 7.55 | F 96% | 0.36 | 1.02 | 0.58 | 0.65 |
| 87 | 7.67 | F 91% | 0.13 | 0.39 | 0.17 | 0.23 |
| 88 | 7.83 | F 88% | 0.34 | 0.38 | 0.66 | 0.46 |
| 89 | 7.86 | F 90% | 0.52 | 0.89 | 0.37 | 0.60 |
| 90 | 7.94 | F 83% | 0.15 | 0.27 | 0.30 | 0.24 |
| 91 | 8.04 | F 96% | 0.29 | 0.55 | 0.66 | 0.50 |
| 92 | 8.13 | F 91% | 0.58 | 1.56 | 0.72 | 0.95 |
| 93 | 8.23 | F 82% | 0.41 | 0.63 | 0.30 | 0.45 |
| 94 | 8.24 | F 97% | 0.87 | 1.11 | 0.68 | 0.89 |
| 95 | 8.28 | F 91% | 0.44 | 0.91 | 0.59 | 0.65 |
| 96 | 8.33 | F 89% | 0.52 | 0.96 | 0.46 | 0.64 |
| 97 | 8.43 | F 92% | 0.58 | 0.40 | 0.30 | 0.43 |
| 98 | 8.45 | F 95% | 0.60 | 1.26 | 0.74 | 0.87 |
| 99 | 8.71 | F 80% | 0.30 | 0.20 | 0.34 | 0.28 |
| 100 | 8.78 | F 79% | 0.25 | 0.27 | 0.38 | 0.30 |
| 101 | 8.82 | F 83% | 0.28 | 0.35 | 0.47 | 0.37 |
| 102 | 8.90 | F 84% | 0.35 | 0.35 | 0.59 | 0.43 |
| 103 | 9.00 | F 87% | 0.41 | 0.90 | 0.37 | 0.56 |
| 104 | 9.33 | F 80% | 0.51 | 0.50 | 0.57 | 0.53 |
| 105 | 9.35 | F 86% | 0.32 | 0.52 | 0.60 | 0.48 |
| 106 | 9.39 | F 89% | 0.06 | 0.45 | 0.30 | 0.27 |
| 107 | 9.49 | F 90% | 0.25 | 0.79 | 0.55 | 0.53 |
| 108 | 9.52 | F 86% | 0.34 | 0.79 | 0.59 | 0.58 |
| 109 | 9.76 | F 81% | 0.20 | 0.26 | 0.29 | 0.25 |
| 110 | 9.84 | F 90% | 0.43 | 0.52 | 0.34 | 0.43 |
| 111 | 9.96 | F 76% | 0.39 | 0.35 | 0.82 | 0.52 |
| 112 | 10.21 | F 93% | 0.37 | 0.68 | 0.51 | 0.52 |
| 113 | 10.38 | F 73% | −0.03 | 0.05 | 0.43 | 0.15 |
| 114 | 10.52 | F 74% | 0.28 | 0.44 | 0.44 | 0.39 |
| 115 | 10.53 | F 83% | 0.35 | 0.38 | 0.48 | 0.40 |
| 116 | 10.70 | F 85% | 0.37 | 0.65 | 0.38 | 0.47 |
| 117 | 10.92 | F 70% | 0.29 | 0.47 | 0.65 | 0.47 |
| 118 | 11.09 | F 83% | 0.63 | 0.72 | 1.22 | 0.86 |
| 119 | 11.18 | F 70% | 0.21 | 0.36 | 0.45 | 0.34 |
| 120 | 11.33 | F 81% | 0.26 | 0.55 | 0.20 | 0.34 |
| 121 | 11.40 | F 82% | 0.20 | 0.80 | 0.34 | 0.45 |
| 122 | 11.73 | F 88% | 0.02 | 0.00 | 0.12 | 0.05 |
| 123 | 12.05 | F 87% | 0.08 | 0.50 | 0.18 | 0.25 |
| 124 | 12.54 | F 95% | 0.34 | −0.11 | 0.41 | 0.21 |
| 125 | 13.00 | F 96% | 0.40 | 0.12 | 0.34 | 0.29 |
| 126 | 13.43 | F 97% | 0.32 | −0.05 | 0.19 | 0.16 |
| 127 | 13.61 | F 95% | 0.54 | 0.72 | 0.15 | 0.47 |
| 128 | 13.95 | F 98% | 0.38 | −0.12 | −0.01 | 0.08 |
| 129 | 14.22 | F 96% | 0.39 | 0.25 | 0.14 | 0.26 |
| 130 | 14.44 | F 96% | 0.47 | 0.35 | 0.31 | 0.38 |
| 131 | 14.50 | F 98% | 0.51 | 0.48 | 0.96 | 0.65 |
| 132 | 14.97 | F 95% | 0.51 | 0.68 | 0.34 | 0.51 |
| 133 | 15.32 | F 94% | 0.56 | 0.33 | 0.10 | 0.33 |
| 134 | 15.74 | F 91% | 0.15 | 0.38 | 0.30 | 0.28 |
| 135 | 16.21 | F 89% | 0.25 | 0.40 | −0.04 | 0.20 |
| 136 | 16.39 | F 90% | 0.31 | 0.02 | 0.06 | 0.13 |
| 137 | 16.54 | F 84% | 0.38 | 0.54 | 0.49 | 0.47 |
| 138 | 16.58 | F 93% | 0.44 | 0.17 | 0.33 | 0.31 |
| 139 | 16.68 | F 86% | 0.24 | 0.41 | 0.19 | 0.28 |
| 140 | 16.94 | F 90% | 0.13 | 0.13 | 0.01 | 0.09 |
| 141 | 17.13 | F 93% | 0.21 | 0.21 | 0.35 | 0.26 |
| 142 | 17.14 | F 85% | 0.31 | 0.49 | 0.48 | 0.43 |
| 143 | 17.25 | F 92% | 0.27 | 0.17 | 0.41 | 0.29 |
| 144 | 17.60 | F 84% | 0.34 | 0.39 | 0.27 | 0.33 |
| 145 | 17.83 | F 83% | 0.28 | 0.30 | 0.30 | 0.30 |
| 146 | 18.05 | F 85% | 0.22 | 0.31 | 0.39 | 0.31 |
| 147 | 18.12 | F 86% | 0.31 | 0.12 | 0.31 | 0.25 |
| 148 | 18.17 | F 79% | 0.29 | 0.27 | 0.35 | 0.31 |
| 149 | 18.33 | F 74% | 0.19 | 0.27 | 0.31 | 0.26 |
| 150 | 18.60 | F 89% | 0.20 | −0.13 | −0.10 | −0.01 |
| 151 | 18.72 | F 86% | 0.13 | 0.18 | 0.00 | 0.10 |
| 152 | 18.92 | F 86% | 0.33 | 0.27 | 0.20 | 0.26 |
| 153 | 19.04 | F 87% | 0.22 | 0.16 | 0.03 | 0.14 |
| 154 | 19.09 | F 93% | 0.31 | 0.15 | 0.05 | 0.17 |
| 155 | 19.26 | F 91% | 0.22 | 0.15 | −0.20 | 0.06 |
| 156 | 19.36 | F 86% | 0.20 | 0.37 | −0.30 | 0.09 |
| 157 | 19.48 | F 90% | 0.33 | 0.20 | 0.18 | 0.24 |
| 158 | 19.52 | F 93% | 0.17 | 0.36 | 0.22 | 0.25 |
| 159 | 20.02 | F 93% | 0.15 | 0.20 | 0.19 | 0.18 |
| 160 | 20.16 | F 91% | 0.11 | 0.29 | 0.03 | 0.14 |
| 161 | 20.33 | F 86% | 0.18 | 0.19 | 0.20 | 0.19 |
| 162 | 20.68 | F 81% | 0.14 | 0.07 | 0.08 | 0.09 |
| 163 | 21.14 | F 80% | 0.07 | 0.29 | 0.05 | 0.14 |
| 164 | 21.37 | F 80% | 0.04 | 0.09 | 0.08 | 0.07 |
| 165 | 21.51 | F 78% | 0.13 | 0.03 | −0.06 | 0.03 |
| 166 | 21.66 | F 76% | 0.18 | 0.05 | 0.11 | 0.11 |
| 167 | 21.86 | F 77% | 0.14 | 0.16 | 0.13 | 0.14 |
| 168 | 22.18 | F 80% | 0.13 | 0.12 | 0.03 | 0.09 |

Over the whole mesh, with the branches numbered by frequency at each wave vector:

| Branch | Range (THz) | Mean γ | Its standard deviation | Heat capacity at 300 K (k) | Mostly |
| --- | --- | --- | --- | --- | --- |
| 1 | 0.22i to 0.89 | 2.72 | 4.52 | 0.944 | Pb 35% |
| 2 | 0.12 to 1.07 | 1.69 | 1.47 | 0.999 | F 35% |
| 3 | 0.31 to 1.14 | 1.15 | 1.22 | 0.998 | F 36% |
| 4 | 0.66 to 1.22 | 1.20 | 1.18 | 0.998 | F 37% |
| 5 | 0.74 to 1.29 | 1.05 | 0.99 | 0.997 | F 38% |
| 6 | 0.96 to 1.37 | 0.85 | 0.92 | 0.997 | F 37% |
| 7 | 1.04 to 1.40 | 0.71 | 0.77 | 0.997 | F 39% |
| 8 | 1.13 to 1.48 | 0.70 | 0.58 | 0.996 | F 40% |
| 9 | 1.20 to 1.54 | 0.56 | 0.62 | 0.996 | F 42% |
| 10 | 1.30 to 1.59 | 0.75 | 0.65 | 0.996 | F 44% |
| 11 | 1.34 to 1.64 | 0.81 | 0.55 | 0.995 | F 44% |
| 12 | 1.44 to 1.71 | 0.94 | 0.70 | 0.995 | F 44% |
| 13 | 1.49 to 1.74 | 0.84 | 0.55 | 0.994 | F 47% |
| 14 | 1.55 to 1.80 | 0.98 | 0.57 | 0.994 | F 48% |
| 15 | 1.65 to 1.84 | 1.08 | 0.57 | 0.994 | F 46% |
| 16 | 1.69 to 1.90 | 1.00 | 0.57 | 0.993 | F 46% |
| 17 | 1.76 to 1.96 | 1.01 | 0.51 | 0.993 | F 50% |
| 18 | 1.80 to 2.03 | 1.28 | 0.44 | 0.992 | F 52% |
| 19 | 1.89 to 2.12 | 1.40 | 0.44 | 0.991 | F 55% |
| 20 | 1.96 to 2.16 | 1.40 | 0.47 | 0.991 | F 58% |
| 21 | 2.00 to 2.22 | 1.52 | 0.47 | 0.990 | F 57% |
| 22 | 2.09 to 2.29 | 1.44 | 0.28 | 0.990 | F 56% |
| 23 | 2.11 to 2.36 | 1.40 | 0.31 | 0.989 | F 57% |
| 24 | 2.22 to 2.40 | 1.40 | 0.29 | 0.989 | F 55% |
| 25 | 2.27 to 2.50 | 1.62 | 0.26 | 0.988 | F 57% |
| 26 | 2.38 to 2.56 | 1.32 | 0.35 | 0.987 | F 59% |
| 27 | 2.46 to 2.64 | 1.39 | 0.38 | 0.986 | F 58% |
| 28 | 2.52 to 2.73 | 1.46 | 0.30 | 0.985 | F 58% |
| 29 | 2.60 to 2.76 | 1.44 | 0.38 | 0.985 | F 59% |
| 30 | 2.65 to 2.81 | 1.33 | 0.29 | 0.984 | F 59% |
| 31 | 2.71 to 2.91 | 1.37 | 0.33 | 0.983 | F 62% |
| 32 | 2.78 to 3.01 | 1.29 | 0.29 | 0.982 | F 62% |
| 33 | 2.86 to 3.08 | 1.14 | 0.28 | 0.981 | F 65% |
| 34 | 2.91 to 3.16 | 1.23 | 0.29 | 0.980 | F 64% |
| 35 | 3.07 to 3.24 | 1.42 | 0.19 | 0.979 | F 67% |
| 36 | 3.14 to 3.30 | 1.37 | 0.38 | 0.978 | F 68% |
| 37 | 3.20 to 3.35 | 1.12 | 0.24 | 0.977 | F 66% |
| 38 | 3.29 to 3.42 | 1.17 | 0.20 | 0.976 | F 68% |
| 39 | 3.36 to 3.53 | 1.22 | 0.29 | 0.975 | F 73% |
| 40 | 3.41 to 3.57 | 1.31 | 0.21 | 0.974 | F 72% |
| 41 | 3.52 to 3.67 | 1.21 | 0.25 | 0.973 | F 73% |
| 42 | 3.57 to 3.74 | 1.23 | 0.19 | 0.972 | F 73% |
| 43 | 3.65 to 3.81 | 1.46 | 0.21 | 0.971 | F 75% |
| 44 | 3.75 to 3.88 | 1.32 | 0.21 | 0.970 | F 75% |
| 45 | 3.84 to 3.96 | 1.30 | 0.21 | 0.968 | F 74% |
| 46 | 3.90 to 4.03 | 1.17 | 0.24 | 0.967 | F 74% |
| 47 | 3.99 to 4.10 | 1.07 | 0.33 | 0.966 | F 77% |
| 48 | 4.09 to 4.23 | 0.94 | 0.27 | 0.964 | F 77% |
| 49 | 4.19 to 4.33 | 0.74 | 0.15 | 0.962 | F 80% |
| 50 | 4.26 to 4.38 | 0.71 | 0.12 | 0.961 | F 84% |
| 51 | 4.31 to 4.49 | 0.72 | 0.19 | 0.960 | F 80% |
| 52 | 4.38 to 4.52 | 0.81 | 0.20 | 0.959 | F 78% |
| 53 | 4.47 to 4.63 | 0.78 | 0.12 | 0.957 | F 78% |
| 54 | 4.59 to 4.71 | 0.72 | 0.14 | 0.955 | F 82% |
| 55 | 4.67 to 4.78 | 0.60 | 0.15 | 0.954 | F 77% |
| 56 | 4.78 to 4.88 | 0.84 | 0.16 | 0.952 | F 82% |
| 57 | 4.85 to 5.10 | 0.76 | 0.21 | 0.949 | F 82% |
| 58 | 4.99 to 5.21 | 0.65 | 0.10 | 0.947 | F 85% |
| 59 | 5.10 to 5.28 | 0.87 | 0.14 | 0.945 | F 78% |
| 60 | 5.18 to 5.38 | 0.51 | 0.13 | 0.942 | F 83% |
| 61 | 5.32 to 5.43 | 0.52 | 0.14 | 0.940 | F 84% |
| 62 | 5.38 to 5.54 | 0.44 | 0.17 | 0.938 | F 84% |
| 63 | 5.52 to 5.63 | 0.59 | 0.09 | 0.936 | F 86% |
| 64 | 5.61 to 5.74 | 0.59 | 0.14 | 0.934 | F 82% |
| 65 | 5.68 to 5.90 | 0.64 | 0.12 | 0.931 | F 88% |
| 66 | 5.88 to 6.02 | 0.49 | 0.08 | 0.928 | F 89% |
| 67 | 6.02 to 6.13 | 0.48 | 0.09 | 0.925 | F 94% |
| 68 | 6.15 to 6.19 | 0.30 | 0.03 | 0.923 | F 97% |
| 69 | 6.21 to 6.31 | 0.49 | 0.04 | 0.920 | F 95% |
| 70 | 6.29 to 6.36 | 0.49 | 0.05 | 0.919 | F 95% |
| 71 | 6.34 to 6.45 | 0.39 | 0.07 | 0.917 | F 96% |
| 72 | 6.40 to 6.51 | 0.45 | 0.08 | 0.916 | F 94% |
| 73 | 6.45 to 6.56 | 0.50 | 0.10 | 0.914 | F 95% |
| 74 | 6.52 to 6.60 | 0.50 | 0.11 | 0.913 | F 96% |
| 75 | 6.58 to 6.68 | 0.46 | 0.11 | 0.911 | F 95% |
| 76 | 6.66 to 6.71 | 0.41 | 0.10 | 0.910 | F 94% |
| 77 | 6.71 to 6.77 | 0.43 | 0.18 | 0.909 | F 95% |
| 78 | 6.80 to 6.88 | 0.35 | 0.10 | 0.906 | F 91% |
| 79 | 6.88 to 6.95 | 0.23 | 0.20 | 0.904 | F 94% |
| 80 | 6.99 to 7.05 | 0.41 | 0.18 | 0.901 | F 92% |
| 81 | 7.06 to 7.12 | 0.39 | 0.11 | 0.899 | F 93% |
| 82 | 7.19 to 7.28 | 0.59 | 0.08 | 0.896 | F 93% |
| 83 | 7.25 to 7.33 | 0.54 | 0.08 | 0.894 | F 94% |
| 84 | 7.33 to 7.39 | 0.49 | 0.07 | 0.892 | F 96% |
| 85 | 7.36 to 7.46 | 0.49 | 0.12 | 0.891 | F 95% |
| 86 | 7.46 to 7.61 | 0.85 | 0.10 | 0.887 | F 96% |
| 87 | 7.65 to 7.70 | 0.23 | 0.08 | 0.883 | F 92% |
| 88 | 7.73 to 7.83 | 0.42 | 0.06 | 0.880 | F 89% |
| 89 | 7.77 to 7.87 | 0.62 | 0.05 | 0.879 | F 92% |
| 90 | 7.86 to 7.97 | 0.53 | 0.16 | 0.876 | F 92% |
| 91 | 7.98 to 8.04 | 0.21 | 0.15 | 0.874 | F 85% |
| 92 | 8.08 to 8.14 | 0.81 | 0.08 | 0.871 | F 93% |
| 93 | 8.12 to 8.23 | 0.63 | 0.14 | 0.869 | F 91% |
| 94 | 8.18 to 8.25 | 0.54 | 0.08 | 0.868 | F 88% |
| 95 | 8.21 to 8.29 | 0.55 | 0.11 | 0.867 | F 88% |
| 96 | 8.24 to 8.37 | 0.64 | 0.09 | 0.865 | F 90% |
| 97 | 8.35 to 8.45 | 0.52 | 0.08 | 0.862 | F 91% |
| 98 | 8.39 to 8.49 | 0.89 | 0.09 | 0.861 | F 95% |
| 99 | 8.65 to 8.74 | 0.30 | 0.02 | 0.853 | F 80% |
| 100 | 8.74 to 8.79 | 0.36 | 0.11 | 0.851 | F 82% |
| 101 | 8.79 to 8.85 | 0.32 | 0.10 | 0.849 | F 82% |
| 102 | 8.85 to 8.91 | 0.51 | 0.09 | 0.847 | F 84% |
| 103 | 8.98 to 9.06 | 0.58 | 0.05 | 0.843 | F 85% |
| 104 | 9.26 to 9.33 | 0.48 | 0.03 | 0.834 | F 82% |
| 105 | 9.35 to 9.39 | 0.36 | 0.06 | 0.832 | F 88% |
| 106 | 9.39 to 9.45 | 0.31 | 0.08 | 0.830 | F 91% |
| 107 | 9.47 to 9.52 | 0.44 | 0.06 | 0.828 | F 91% |
| 108 | 9.51 to 9.55 | 0.63 | 0.04 | 0.827 | F 86% |
| 109 | 9.58 to 9.77 | 0.42 | 0.10 | 0.822 | F 87% |
| 110 | 9.69 to 9.83 | 0.33 | 0.07 | 0.819 | F 81% |
| 111 | 9.96 to 10.01 | 0.51 | 0.02 | 0.812 | F 77% |
| 112 | 10.03 to 10.20 | 0.43 | 0.05 | 0.808 | F 90% |
| 113 | 10.33 to 10.49 | 0.21 | 0.04 | 0.798 | F 86% |
| 114 | 10.47 to 10.59 | 0.29 | 0.07 | 0.793 | F 77% |
| 115 | 10.54 to 10.74 | 0.33 | 0.05 | 0.790 | F 72% |
| 116 | 10.63 to 10.86 | 0.41 | 0.04 | 0.785 | F 82% |
| 117 | 10.91 to 11.08 | 0.50 | 0.03 | 0.777 | F 69% |
| 118 | 11.10 to 11.17 | 0.74 | 0.10 | 0.773 | F 80% |
| 119 | 11.17 to 11.22 | 0.59 | 0.15 | 0.771 | F 74% |
| 120 | 11.32 to 11.45 | 0.37 | 0.10 | 0.764 | F 82% |
| 121 | 11.39 to 11.51 | 0.41 | 0.07 | 0.762 | F 81% |
| 122 | 11.73 to 11.84 | 0.08 | 0.02 | 0.750 | F 88% |
| 123 | 12.05 to 12.09 | 0.24 | 0.01 | 0.740 | F 87% |
| 124 | 12.54 to 12.75 | 0.25 | 0.05 | 0.718 | F 94% |
| 125 | 12.88 to 13.05 | 0.42 | 0.07 | 0.707 | F 96% |
| 126 | 13.34 to 13.59 | 0.25 | 0.06 | 0.689 | F 96% |
| 127 | 13.62 to 13.96 | 0.37 | 0.08 | 0.676 | F 96% |
| 128 | 13.90 to 14.14 | 0.30 | 0.12 | 0.670 | F 97% |
| 129 | 14.21 to 14.53 | 0.32 | 0.09 | 0.655 | F 96% |
| 130 | 14.43 to 14.70 | 0.50 | 0.09 | 0.648 | F 97% |
| 131 | 14.51 to 14.90 | 0.48 | 0.09 | 0.642 | F 97% |
| 132 | 14.85 to 15.27 | 0.47 | 0.08 | 0.630 | F 95% |
| 133 | 15.23 to 15.63 | 0.24 | 0.07 | 0.616 | F 94% |
| 134 | 15.62 to 15.77 | 0.30 | 0.03 | 0.606 | F 93% |
| 135 | 16.12 to 16.24 | 0.35 | 0.06 | 0.588 | F 86% |
| 136 | 16.29 to 16.46 | 0.24 | 0.11 | 0.582 | F 88% |
| 137 | 16.41 to 16.56 | 0.18 | 0.12 | 0.577 | F 89% |
| 138 | 16.56 to 16.67 | 0.18 | 0.10 | 0.572 | F 90% |
| 139 | 16.66 to 16.85 | 0.29 | 0.06 | 0.568 | F 88% |
| 140 | 16.79 to 17.00 | 0.26 | 0.10 | 0.563 | F 91% |
| 141 | 16.93 to 17.13 | 0.34 | 0.05 | 0.557 | F 89% |
| 142 | 17.10 to 17.27 | 0.32 | 0.05 | 0.553 | F 90% |
| 143 | 17.21 to 17.48 | 0.31 | 0.04 | 0.547 | F 88% |
| 144 | 17.55 to 17.74 | 0.30 | 0.05 | 0.536 | F 84% |
| 145 | 17.75 to 17.92 | 0.23 | 0.04 | 0.529 | F 84% |
| 146 | 17.88 to 18.12 | 0.23 | 0.04 | 0.522 | F 87% |
| 147 | 18.07 to 18.22 | 0.27 | 0.04 | 0.518 | F 85% |
| 148 | 18.17 to 18.35 | 0.29 | 0.07 | 0.513 | F 83% |
| 149 | 18.33 to 18.55 | 0.19 | 0.05 | 0.507 | F 82% |
| 150 | 18.52 to 18.70 | 0.13 | 0.09 | 0.501 | F 85% |
| 151 | 18.71 to 18.83 | 0.17 | 0.07 | 0.496 | F 86% |
| 152 | 18.81 to 19.01 | 0.17 | 0.04 | 0.490 | F 90% |
| 153 | 18.98 to 19.11 | 0.18 | 0.03 | 0.486 | F 89% |
| 154 | 19.07 to 19.21 | 0.08 | 0.08 | 0.483 | F 89% |
| 155 | 19.19 to 19.27 | 0.03 | 0.07 | 0.480 | F 90% |
| 156 | 19.31 to 19.46 | 0.16 | 0.11 | 0.475 | F 88% |
| 157 | 19.36 to 19.52 | 0.23 | 0.05 | 0.472 | F 91% |
| 158 | 19.52 to 19.84 | 0.25 | 0.03 | 0.465 | F 89% |
| 159 | 19.89 to 20.07 | 0.18 | 0.04 | 0.454 | F 89% |
| 160 | 20.02 to 20.23 | 0.17 | 0.06 | 0.450 | F 90% |
| 161 | 20.22 to 20.41 | 0.17 | 0.03 | 0.443 | F 83% |
| 162 | 20.36 to 20.72 | 0.16 | 0.05 | 0.438 | F 83% |
| 163 | 21.10 to 21.19 | 0.19 | 0.04 | 0.417 | F 80% |
| 164 | 21.36 to 21.44 | 0.05 | 0.02 | 0.408 | F 79% |
| 165 | 21.46 to 21.66 | 0.07 | 0.02 | 0.403 | F 78% |
| 166 | 21.58 to 21.79 | 0.04 | 0.04 | 0.399 | F 78% |
| 167 | 21.72 to 22.02 | 0.07 | 0.03 | 0.393 | F 77% |
| 168 | 22.04 to 22.20 | 0.07 | 0.02 | 0.385 | F 78% |

#### Expansion to first order

Warming at a fixed cell builds up a thermal pressure, positive in compression, whose slope with temperature is Σ c·γᵢ/V over the modes, where c is a mode's heat capacity. Letting the cell yield turns that into α = S·Σ c·γ/V. At 300 K, Cv = 2.4482 k per atom and V = 13.949 Å³ per atom, so Cv/V = 2.4231 MPa/K.

| Direction | γ, weighted by heat capacity | Thermal pressure's slope (MPa/K) | α (10⁻⁶/K) |
| --- | --- | --- | --- |
| xx | 0.654 | 1.585 | 19.73 |
| yy | 0.643 | 1.558 | 11.10 |
| zz | 0.838 | 2.029 | 37.74 |
| yz | −0.076 | −0.185 | −7.99 |
| xz | 0.097 | 0.234 | 26.54 |
| xy | −0.120 | −0.290 | −18.47 |

The first three add up to a volume coefficient of 68.6×10⁻⁶/K, and the shears are engineering strains. The tensor's principal values are 4.6, 17.3, 46.6×10⁻⁶/K. Zero-point motion alone swells the static cell by 0.96% in volume. The heat capacity at constant pressure adds T·V·α·C·α, which is 0.0419 k per atom at 300 K.

| T (K) | γ = αBV/Cv | α along a (10⁻⁶/K) | along b | along c | α volume | Volume over the static one (%) | Cp (J/(K mol of atoms)) |
| --- | --- | --- | --- | --- | --- | --- | --- |
| 30 | 1.354 | 8.15 | −0.55 | 12.32 | 17.76 | 0.980 | 2.841 |
| 40 | 1.289 | 10.65 | 0.46 | 16.13 | 24.78 | 1.002 | 4.167 |
| 50 | 1.226 | 12.40 | 1.74 | 19.19 | 30.68 | 1.029 | 5.432 |
| 75 | 1.085 | 14.85 | 5.10 | 24.52 | 41.54 | 1.121 | 8.323 |
| 100 | 0.986 | 16.05 | 7.96 | 27.93 | 48.86 | 1.234 | 10.790 |
| 125 | 0.917 | 16.84 | 10.15 | 30.29 | 54.08 | 1.363 | 12.858 |
| 150 | 0.866 | 17.46 | 11.78 | 31.98 | 57.94 | 1.503 | 14.599 |
| 200 | 0.798 | 18.45 | 13.92 | 34.16 | 63.18 | 1.807 | 17.326 |
| 250 | 0.756 | 19.18 | 15.21 | 35.44 | 66.44 | 2.132 | 19.287 |
| 300 | 0.729 | 19.72 | 16.03 | 36.24 | 68.57 | 2.470 | 20.704 |
| 350 | 0.710 | 20.11 | 16.58 | 36.77 | 70.02 | 2.817 | 21.743 |
| 400 | 0.698 | 20.40 | 16.96 | 37.13 | 71.04 | 3.169 | 22.522 |
| 450 | 0.689 | 20.61 | 17.24 | 37.39 | 71.79 | 3.526 | 23.122 |
| 500 | 0.682 | 20.78 | 17.45 | 37.58 | 72.34 | 3.887 | 23.594 |
| 600 | 0.673 | 21.00 | 17.73 | 37.84 | 73.10 | 4.614 | 24.290 |

Under 30 K the mesh is too coarse for the few modes that count. By 700 K the strain from warming has passed 1.7% in the mean or 3% in one direction, and a theory of first order gives no value.

#### The quasi-harmonic approximation over volume

At each of these volumes the cell's shape and the atoms were relaxed in the static potential, and the phonons were calculated again. Energies are in meV per atom, the static one being measured from the static minimum.

| Change (%) | Volume (Å³/atom) | Static energy | Static pressure (GPa) | Lowest mode (THz) | Mean (THz) | Phonons' free energy at 0 K | 300 K | 600 K | 900 K | In the fit |
| --- | --- | --- | --- | --- | --- | --- | --- | --- | --- | --- |
| −3.5 | 13.461 | 1.45 | 0.978 | 0.22i | 9.005 | 55.86 | 14.98 | −91.31 | −235.27 | yes |
| −2.0 | 13.670 | 0.46 | 0.537 | 0.21i | 8.947 | 55.50 | 14.10 | −92.95 | −237.71 | yes |
| −1.0 | 13.810 | 0.11 | 0.264 | 0.21i | 8.909 | 55.27 | 13.52 | −94.03 | −239.30 | yes |
| 0.0 | 13.949 | 0.00 | 0.000 | 0.22i | 8.873 | 55.05 | 12.98 | −95.03 | −240.78 | yes |
| 1.0 | 14.089 | 0.11 | −0.248 | 0.24i | 8.839 | 54.83 | 12.39 | −96.14 | −242.42 | yes |
| 2.0 | 14.228 | 0.43 | −0.473 | 0.25i | 8.806 | 54.63 | 11.83 | −97.17 | −243.93 | yes |
| 3.5 | 14.438 | 1.24 | −0.770 | 0.26i | 8.762 | 54.35 | 11.13 | −98.44 | −245.78 | no |
| 5.0 | 14.647 | 2.37 | −0.969 | 0.24i | 8.730 | 54.16 | 10.59 | −99.48 | −247.33 | no |
| 7.0 | 14.926 | 4.33 | −1.283 | 0.25i | 8.680 | 53.84 | 9.73 | −101.10 | −249.73 | no |
| 9.5 | 15.275 | 7.46 | −1.563 | 0.27i | 8.625 | 53.51 | 8.67 | −103.10 | −252.67 | no |

Modes that are imaginary or under 0.1 THz are left out of the sums, and take their entropy with them. So the fit uses the longest run of volumes round the static one in which a real lowest mode keeps a third of its frequency, the share that is left out changes by under 0.05%, the cell relaxed, and the results lie on smooth curves.

The static energy is fitted by a third-order Birch–Murnaghan curve, which gives the calculated pressures within 0.01 GPa, and the phonons' free energy by a parabola, which misses it at 300 K by at most 0.021 meV per atom. Their sum F is least at the equilibrium volume. There B = V·∂²F/∂V², α = (∂s/∂V)/B with s the entropy, and Cp = Cv + T·V·B·α².

| T (K) | Volume (Å³/atom) | B (GPa) | α volume (10⁻⁶/K) | The same to first order | Cp (J/(K mol of atoms)) |
| --- | --- | --- | --- | --- | --- |
| 0 | 14.0857 | 25.4 | 0.0 | 0.0 | 0.000 |
| 50 | 14.0976 | 25.2 | 34.9 | 30.7 | 5.490 |
| 75 | 14.1120 | 24.9 | 46.2 | 41.5 | 8.384 |
| 100 | 14.1298 | 24.7 | 54.0 | 48.9 | 10.852 |
| 125 | 14.1500 | 24.5 | 59.7 | 54.1 | 12.920 |
| 150 | 14.1718 | 24.3 | 64.0 | 57.9 | 14.661 |
| 200 | 14.2196 | 24.0 | 70.0 | 63.2 | 17.386 |

By 250 K the least free energy has left the volumes in the fit, and no value is given.

#### Error bars

The first-order calculation was repeated with a supercell of 280 atoms, a mesh of 8×4×2 and strains of ±1.0%. Its lowest mode is 0.53i THz. At 300 K the two runs give the following.

| Run | α along a (10⁻⁶/K) | along b | along c | α volume | γ = αBV/Cv | Static B (GPa) | Cp (J/(K mol of atoms)) | Entropy (J/(K mol of atoms)) |
| --- | --- | --- | --- | --- | --- | --- | --- | --- |
| Main | 19.72 | 16.03 | 36.24 | 68.57 | 0.73 | 25.75 | 20.70 | 26.35 |
| Repeated | 19.17 | 18.24 | 39.81 | 75.98 | 0.80 | 25.52 | 20.71 | 26.24 |

The route over volume ends at 200 K, so the two theories' difference there is carried to 300 K in proportion to the temperature.

| Value | Source | Arithmetic | Change |
| --- | --- | --- | --- |
| Volume expansion, first order (10⁻⁶/K) | supercell, mesh and strain | 75.98 − 68.57 | 7.41 |
| Volume expansion, first order (10⁻⁶/K) | the two theories | (70.00 − 63.18) × 300/200 | 10.23 |
| Grüneisen parameter, αBV/Cv | supercell, mesh and strain | 0.80 − 0.73 | 0.07 |
| Grüneisen parameter, αBV/Cv | the two theories | 10.23 × 0.0106, which is BV/Cv in 10⁶ K | 0.11 |
| Cp (J/(K mol of atoms)) | supercell, mesh and strain | 20.71 − 20.70 | 0.01 |
| Cp (J/(K mol of atoms)) | the expansion's bar | 2 × 12.63/68.57 × 0.35, which is Cp − Cv | 0.13 |
| Vibrational entropy (J/(K mol of atoms)) | supercell, mesh and strain | 26.24 − 26.35 | −0.11 |
| Static bulk modulus (GPa) | supercell, mesh and strain | 25.52 − 25.75 | −0.23 |

A value's bar is the root of the sum of the squares of its changes, and at least one in the last place that is printed.

### The polymorph's values

| At 300 K | Value | Error bar | The bar covers | Spread among orderings |
| --- | --- | --- | --- | --- |
| Volume expansion, first order (10⁻⁶/K) | 66.0 | ±7.7 | supercell, mesh and strain; the two theories | 1.2 |
| Grüneisen parameter, αBV/Cv | 0.75 | ±0.08 | supercell, mesh and strain; the two theories | 0.01 |
| Cp (J/(K mol of atoms)) | 20.67 | ±0.08 | supercell, mesh and strain; the expansion's bar | 0.01 |
| Vibrational entropy (J/(K mol of atoms)) | 26.19 | ±0.12 | supercell, mesh and strain | 0.08 |
| Static bulk modulus (GPa) | 27.7 | ±0.1 | supercell, mesh and strain | 1.0 |
| Cp (J/(g K)) | 0.448 | ±0.002 | supercell, mesh and strain; the expansion's bar | 0.000 |
| Debye temperature of the hot limit, from the mean square frequency (K) | 668 | not calculated | nothing | 0 |

The linear expansion of ordering F3-1 at 300 K, to first order and in 10⁻⁶/K, is:

| Run | Along a | Along b | Along c | Least principal value | Middle | Greatest |
| --- | --- | --- | --- | --- | --- | --- |
| Main | 17.8 | 20.1 | 26.0 | 13.7 | 20.2 | 31.5 |
| Repeated with other settings | 18.5 | 19.9 | 27.0 | 15.2 | 20.0 | 31.2 |

As a test, six supercells were drawn from the harmonic phonons' own distribution of displacements, with zero-point motion. This is the rms force that the harmonic constants miss in them, as a share of the whole, at the first of 100, 300 and 600 K where it passes 40%. A large share need not shift an element's mean frequency much.

| T (K) | All atoms of ordering F3-1 | F | Ge | Ru | Hg | Pb |
| --- | --- | --- | --- | --- | --- | --- |
| 300 | 33% | 34% | 29% | 28% | 46% | 36% |
| 600 | 47% | 51% | 35% | 43% | 52% | 44% |

| T (K) | All atoms of ordering F3-3 | F | Ge | Ru | Hg | Pb |
| --- | --- | --- | --- | --- | --- | --- |
| 300 | 34% | 37% | 30% | 24% | 46% | 39% |
| 600 | 46% | 48% | 39% | 35% | 62% | 51% |

Each error bar is the weighted mean of the orderings' own. No bar covers anharmonicity beyond the quasi-harmonic level or the functional's error. With the force constants interpolated between the supercell's own wave vectors, ordering F3-1 has imaginary modes down to 0.23i THz, which are left out of any sum that meets them. At q = (0, 1/2, 0) in the conventional cell's reciprocal axes, interpolation gives 0.23i THz, and a supercell that holds that wave vector gives 0.51 THz. So that mode is an artefact of the interpolation. The potential has no spins, so magnetic order, its heat capacity and its coupling to the lattice are left out. With the force constants interpolated between the supercell's own wave vectors, ordering F3-3 has imaginary modes down to 0.22i THz, which are left out of any sum that meets them. At q = (−1/21, 5/21, 1/7) in the conventional cell's reciprocal axes, interpolation gives 0.22i THz, and a supercell that holds that wave vector gives 0.37 THz. So that mode is an artefact of the interpolation. In ordering F3-1 47% of the rms force at 600 K isn't harmonic, so its values at that temperature and above are rough. For Hg in ordering F3-1 46% of the rms force isn't harmonic at 300 K, so that element's motion is rough from there. In ordering F3-3 46% of the rms force at 600 K isn't harmonic, so its values at that temperature and above are rough. For Hg in ordering F3-3 46% of the rms force isn't harmonic at 300 K, so that element's motion is rough from there. No separate long-range electric term is added to the phonons, so the splitting of longitudinal from transverse optical modes is missing at Γ and rough near it. Values above room temperature assume that the phase survives.

## Thermal conductivity of the lattice of polymorph F3

The phonons here are calculated in the learned interatomic potential that was used for the structure search.

Phonons carry heat in two ways. Each mode travels as a particle until it is scattered, which gives κ = Σ c·v·v·τ/V from its heat capacity c, group velocity v and lifetime τ. Where branches lie closer together than their widths, heat also passes between them like a wave. That second part, the coherence, comes from the terms of the Green–Kubo formula that join two different branches at one wave vector, each weighted by a Lorentzian of their difference in frequency with the sum of their widths. It is negligible in simple crystals, but its share grows with temperature, and it can dominate in large or soft cells. Both need the modes' widths, and so the cubic part of the energy.

Polymorph F3 is an ensemble of orderings. The values are for ordering F3-1 (P1, 56 atoms) and ordering F3-3 (P1, 56 atoms), which stand for 80% and 20% of its weight at 300 K, each for itself and for any uncalculated orderings that are assigned to it. Its values are their averages with those weights, scaled to add up to one, at every temperature, and a spread is their weighted standard deviation. Each is a periodic ordering, so disorder within a crystal isn't included.

### Ordering F3-1

The structure (56 atoms in the primitive cell) is at rest in the potential, and its harmonic constants come from a supercell of 392 atoms.

#### How anharmonic it is

Six supercells were drawn at each temperature from the harmonic phonons' own distribution of displacements, with zero-point motion and without modes under 0.3 THz. The measure is the rms of the force that the harmonic constants miss, over the rms of the whole force. Perturbation theory is taken here to be rough where that passes 0.4.

| T (K) | All atoms | F | Ge | Ru | Hg | Pb |
| --- | --- | --- | --- | --- | --- | --- |
| 100 | 0.211 | 0.208 | 0.252 | 0.185 | 0.312 | 0.212 |
| 300 | 0.328 | 0.336 | 0.292 | 0.284 | 0.459 | 0.364 |
| 600 | 0.474 | 0.514 | 0.350 | 0.428 | 0.520 | 0.443 |

#### Third-order force constants

Each atom of the primitive cell was moved by ±0.03 Å along each axis, together with each atom within 5.32 Å of it, in a supercell of 168 atoms. That took 94,680 supercells. From the force F on a third atom, Φ = −[F(+,+) − F(+,−) − F(−,+) + F(−,−)]/(4h²), where h is the step. The constants were kept for the 61,206 ordered sets of three atoms, the first in the primitive cell, that all lie within that range of one another. They should not depend on the order of the three, and averaging over the orders changed them by 0.27%. They should also sum to zero over any one atom, since moving the whole crystal costs nothing. The cut-off breaks that rule slightly, and restoring it changed them by 1.15%.

#### Widths

A mode decays into two others, or merges with one, at a rate given by the golden rule, and its width is that rate over 2π. The sum runs over a mesh of 56 wave vectors, of which 30 are distinct, with tetrahedra for the conservation of energy. Natural isotopes add a width that doesn't depend on temperature. Widths here are full widths in THz, and a lifetime is τ = 1/(2π × width). These are the optical modes at Γ. The rule fails for a mode that is wider than its frequency, and overstates the isotopes' width in a flat branch. No separate long-range electric term is added to the phonons, so the splitting of longitudinal from transverse optical modes is missing at Γ and rough near it.

| Mode | THz | Width at 100 K | 300 K | 600 K | From isotopes | Lifetime at 300 K (ps) |
| --- | --- | --- | --- | --- | --- | --- |
| 4 | 0.84 | 0.0400 | 0.1297 | 0.2618 | 0.0000 | 1.23 |
| 5 | 0.89 | 0.0251 | 0.0817 | 0.1651 | 0.0000 | 1.95 |
| 6 | 0.96 | 0.0199 | 0.0651 | 0.1317 | 0.0000 | 2.44 |
| 7 | 1.10 | 0.0255 | 0.0864 | 0.1754 | 0.0000 | 1.84 |
| 8 | 1.19 | 0.0358 | 0.1170 | 0.2366 | 0.0000 | 1.36 |
| 9 | 1.32 | 0.0311 | 0.1049 | 0.2131 | 0.0000 | 1.52 |
| 10 | 1.38 | 0.0326 | 0.1077 | 0.2181 | 0.0001 | 1.48 |
| 11 | 1.45 | 0.0410 | 0.1378 | 0.2797 | 0.0000 | 1.15 |
| 12 | 1.52 | 0.0322 | 0.1085 | 0.2204 | 0.0001 | 1.47 |
| 13 | 1.59 | 0.0415 | 0.1402 | 0.2850 | 0.0001 | 1.13 |
| 14 | 1.61 | 0.0408 | 0.1352 | 0.2738 | 0.0001 | 1.18 |
| 15 | 1.67 | 0.0352 | 0.1187 | 0.2412 | 0.0001 | 1.34 |
| 16 | 1.73 | 0.0396 | 0.1322 | 0.2677 | 0.0001 | 1.20 |
| 17 | 1.83 | 0.0495 | 0.1633 | 0.3307 | 0.0001 | 0.974 |
| 18 | 1.93 | 0.0466 | 0.1540 | 0.3119 | 0.0001 | 1.03 |
| 19 | 1.97 | 0.0382 | 0.1272 | 0.2582 | 0.0001 | 1.25 |
| 20 | 2.02 | 0.0517 | 0.1728 | 0.3504 | 0.0001 | 0.920 |
| 21 | 2.09 | 0.0420 | 0.1418 | 0.2884 | 0.0001 | 1.12 |
| 22 | 2.12 | 0.0626 | 0.2046 | 0.4140 | 0.0001 | 0.778 |
| 23 | 2.18 | 0.0608 | 0.2037 | 0.4133 | 0.0001 | 0.781 |
| 24 | 2.34 | 0.0529 | 0.1786 | 0.3632 | 0.0001 | 0.890 |
| 25 | 2.42 | 0.0784 | 0.2573 | 0.5217 | 0.0002 | 0.618 |
| 26 | 2.45 | 0.0609 | 0.2039 | 0.4140 | 0.0001 | 0.780 |
| 27 | 2.54 | 0.0789 | 0.2572 | 0.5205 | 0.0002 | 0.618 |
| 28 | 2.57 | 0.0637 | 0.2143 | 0.4358 | 0.0001 | 0.742 |
| 29 | 2.64 | 0.0627 | 0.2100 | 0.4266 | 0.0001 | 0.758 |
| 30 | 2.73 | 0.0771 | 0.2592 | 0.5266 | 0.0001 | 0.614 |
| 31 | 2.79 | 0.0802 | 0.2605 | 0.5269 | 0.0001 | 0.611 |
| 32 | 2.87 | 0.0658 | 0.2182 | 0.4428 | 0.0001 | 0.729 |
| 33 | 2.91 | 0.0670 | 0.2220 | 0.4506 | 0.0001 | 0.717 |
| 34 | 3.12 | 0.0816 | 0.2675 | 0.5425 | 0.0001 | 0.595 |
| 35 | 3.17 | 0.0698 | 0.2332 | 0.4741 | 0.0001 | 0.682 |
| 36 | 3.20 | 0.0871 | 0.2919 | 0.5945 | 0.0002 | 0.545 |
| 37 | 3.33 | 0.0892 | 0.2955 | 0.6009 | 0.0003 | 0.538 |
| 38 | 3.42 | 0.0890 | 0.2904 | 0.5898 | 0.0002 | 0.548 |
| 39 | 3.44 | 0.0957 | 0.3031 | 0.6127 | 0.0003 | 0.525 |
| 40 | 3.53 | 0.1042 | 0.3376 | 0.6839 | 0.0003 | 0.471 |
| 41 | 3.54 | 0.1053 | 0.3337 | 0.6744 | 0.0002 | 0.477 |
| 42 | 3.64 | 0.0710 | 0.2371 | 0.4834 | 0.0001 | 0.671 |
| 43 | 3.75 | 0.0842 | 0.2702 | 0.5469 | 0.0002 | 0.589 |
| 44 | 3.91 | 0.1097 | 0.3475 | 0.7026 | 0.0002 | 0.458 |
| 45 | 3.95 | 0.1265 | 0.3906 | 0.7871 | 0.0004 | 0.407 |
| 46 | 4.03 | 0.0741 | 0.2389 | 0.4846 | 0.0001 | 0.666 |
| 47 | 4.10 | 0.0590 | 0.1989 | 0.4066 | 0.0002 | 0.800 |
| 48 | 4.20 | 0.0848 | 0.2789 | 0.5686 | 0.0002 | 0.570 |
| 49 | 4.22 | 0.0778 | 0.2546 | 0.5182 | 0.0001 | 0.625 |
| 50 | 4.31 | 0.0913 | 0.2997 | 0.6095 | 0.0001 | 0.531 |
| 51 | 4.38 | 0.0794 | 0.2587 | 0.5262 | 0.0002 | 0.615 |
| 52 | 4.46 | 0.0799 | 0.2776 | 0.5686 | 0.0001 | 0.573 |
| 53 | 4.62 | 0.0864 | 0.2866 | 0.5880 | 0.0002 | 0.555 |
| 54 | 4.74 | 0.0930 | 0.2931 | 0.5928 | 0.0006 | 0.542 |
| 55 | 4.84 | 0.0788 | 0.2541 | 0.5158 | 0.0001 | 0.626 |
| 56 | 4.87 | 0.0912 | 0.2962 | 0.6036 | 0.0005 | 0.536 |
| 57 | 5.02 | 0.0784 | 0.2535 | 0.5147 | 0.0001 | 0.628 |
| 58 | 5.19 | 0.0782 | 0.2550 | 0.5199 | 0.0003 | 0.623 |
| 59 | 5.23 | 0.1016 | 0.3273 | 0.6649 | 0.0001 | 0.486 |
| 60 | 5.27 | 0.0918 | 0.2904 | 0.5886 | 0.0001 | 0.548 |
| 61 | 5.52 | 0.1238 | 0.4039 | 0.8234 | 0.0003 | 0.394 |
| 62 | 5.54 | 0.0915 | 0.3037 | 0.6206 | 0.0007 | 0.523 |
| 63 | 5.58 | 0.0924 | 0.3083 | 0.6342 | 0.0002 | 0.516 |
| 64 | 5.67 | 0.0968 | 0.3082 | 0.6248 | 0.0001 | 0.516 |
| 65 | 5.80 | 0.1051 | 0.3327 | 0.6783 | 0.0002 | 0.478 |
| 66 | 5.90 | 0.0958 | 0.3254 | 0.6684 | 0.0000 | 0.489 |
| 67 | 6.05 | 0.0988 | 0.3150 | 0.6394 | 0.0002 | 0.505 |
| 68 | 6.13 | 0.0786 | 0.2377 | 0.4794 | 0.0001 | 0.669 |
| 69 | 6.21 | 0.0617 | 0.1896 | 0.3828 | 0.0001 | 0.839 |
| 70 | 6.42 | 0.1104 | 0.3457 | 0.7016 | 0.0000 | 0.460 |
| 71 | 6.45 | 0.1163 | 0.3546 | 0.7170 | 0.0000 | 0.449 |
| 72 | 6.46 | 0.0692 | 0.2094 | 0.4217 | 0.0001 | 0.760 |
| 73 | 6.56 | 0.0640 | 0.1973 | 0.3997 | 0.0001 | 0.806 |
| 74 | 6.65 | 0.0505 | 0.1573 | 0.3186 | 0.0001 | 1.01 |
| 75 | 6.69 | 0.0865 | 0.2792 | 0.5715 | 0.0001 | 0.570 |
| 76 | 6.78 | 0.0962 | 0.3089 | 0.6315 | 0.0000 | 0.515 |
| 77 | 6.81 | 0.1217 | 0.3670 | 0.7410 | 0.0000 | 0.434 |
| 78 | 6.93 | 0.1082 | 0.3649 | 0.7531 | 0.0003 | 0.436 |
| 79 | 7.02 | 0.1039 | 0.3226 | 0.6551 | 0.0000 | 0.493 |
| 80 | 7.03 | 0.0715 | 0.2210 | 0.4484 | 0.0001 | 0.720 |
| 81 | 7.12 | 0.0931 | 0.2802 | 0.5667 | 0.0010 | 0.566 |
| 82 | 7.18 | 0.0977 | 0.2974 | 0.6018 | 0.0000 | 0.535 |
| 83 | 7.27 | 0.0864 | 0.2740 | 0.5586 | 0.0001 | 0.581 |
| 84 | 7.39 | 0.0970 | 0.3057 | 0.6226 | 0.0000 | 0.521 |
| 85 | 7.50 | 0.0913 | 0.2537 | 0.5067 | 0.0017 | 0.623 |
| 86 | 7.55 | 0.0660 | 0.2034 | 0.4130 | 0.0006 | 0.780 |
| 87 | 7.64 | 0.0929 | 0.2787 | 0.5641 | 0.0000 | 0.571 |
| 88 | 7.73 | 0.1539 | 0.4751 | 0.9647 | 0.0003 | 0.335 |
| 89 | 7.84 | 0.1172 | 0.3643 | 0.7393 | 0.0001 | 0.437 |
| 90 | 7.95 | 0.0605 | 0.1758 | 0.3541 | 0.0000 | 0.905 |
| 91 | 8.01 | 0.1420 | 0.3977 | 0.7960 | 0.0003 | 0.400 |
| 92 | 8.08 | 0.0694 | 0.2149 | 0.4406 | 0.0033 | 0.729 |
| 93 | 8.15 | 0.0745 | 0.2190 | 0.4416 | 0.0000 | 0.727 |
| 94 | 8.27 | 0.1083 | 0.3144 | 0.6353 | 0.0001 | 0.506 |
| 95 | 8.31 | 0.0855 | 0.2564 | 0.5203 | 0.0000 | 0.621 |
| 96 | 8.34 | 0.0696 | 0.1970 | 0.3956 | 0.0328 | 0.693 |
| 97 | 8.44 | 0.1272 | 0.3799 | 0.7694 | 0.0002 | 0.419 |
| 98 | 8.50 | 0.0683 | 0.1964 | 0.3963 | 0.0012 | 0.806 |
| 99 | 8.71 | 0.0814 | 0.2298 | 0.4614 | 0.0003 | 0.692 |
| 100 | 8.77 | 0.0846 | 0.2470 | 0.4979 | 0.0140 | 0.610 |
| 101 | 8.83 | 0.1646 | 0.4613 | 0.9248 | 0.0043 | 0.342 |
| 102 | 8.95 | 0.0968 | 0.2684 | 0.5387 | 0.0029 | 0.587 |
| 103 | 8.99 | 0.1177 | 0.3242 | 0.6490 | 0.0067 | 0.481 |
| 104 | 9.29 | 0.0843 | 0.2318 | 0.4628 | 0.0103 | 0.658 |
| 105 | 9.31 | 0.0695 | 0.1996 | 0.4023 | 0.0000 | 0.797 |
| 106 | 9.50 | 0.0769 | 0.2189 | 0.4425 | 0.0035 | 0.716 |
| 107 | 9.56 | 0.0770 | 0.2163 | 0.4375 | 0.0033 | 0.725 |
| 108 | 9.67 | 0.1001 | 0.2761 | 0.5526 | 0.0000 | 0.576 |
| 109 | 9.77 | 0.0809 | 0.2235 | 0.4478 | 0.0013 | 0.708 |
| 110 | 10.02 | 0.0869 | 0.2506 | 0.5047 | 0.0115 | 0.607 |
| 111 | 10.14 | 0.1415 | 0.4006 | 0.8052 | 0.0049 | 0.392 |
| 112 | 10.17 | 0.0909 | 0.2441 | 0.4869 | 0.0036 | 0.643 |
| 113 | 10.28 | 0.0847 | 0.2342 | 0.4687 | 0.0000 | 0.680 |
| 114 | 10.49 | 0.0917 | 0.2692 | 0.5443 | 0.0017 | 0.587 |
| 115 | 10.51 | 0.0996 | 0.2768 | 0.5550 | 0.0010 | 0.573 |
| 116 | 10.66 | 0.1097 | 0.2981 | 0.5960 | 0.0340 | 0.479 |
| 117 | 10.80 | 0.1129 | 0.3299 | 0.6728 | 0.0160 | 0.460 |
| 118 | 10.94 | 0.1214 | 0.3526 | 0.7164 | 0.0238 | 0.423 |
| 119 | 11.14 | 0.1881 | 0.4764 | 0.9421 | 0.0181 | 0.322 |
| 120 | 11.19 | 0.1533 | 0.4214 | 0.8474 | 0.0379 | 0.346 |
| 121 | 11.25 | 0.1436 | 0.3963 | 0.7946 | 0.0134 | 0.388 |
| 122 | 11.29 | 0.1305 | 0.3739 | 0.7547 | 0.0070 | 0.418 |
| 123 | 11.74 | 0.1526 | 0.3759 | 0.7385 | 0.0003 | 0.423 |
| 124 | 12.53 | 0.1919 | 0.4851 | 0.9628 | 0.0000 | 0.328 |
| 125 | 12.91 | 0.2969 | 0.7148 | 1.4043 | 0.0002 | 0.223 |
| 126 | 13.42 | 0.2905 | 0.6858 | 1.3429 | 0.0000 | 0.232 |
| 127 | 13.59 | 0.1698 | 0.4350 | 0.8635 | 0.0000 | 0.366 |
| 128 | 13.95 | 0.2578 | 0.6212 | 1.2234 | 0.0000 | 0.256 |
| 129 | 14.12 | 0.2632 | 0.6263 | 1.2292 | 0.0000 | 0.254 |
| 130 | 14.21 | 0.1800 | 0.4363 | 0.8602 | 0.0000 | 0.365 |
| 131 | 14.48 | 0.1577 | 0.4320 | 0.8714 | 0.0000 | 0.368 |
| 132 | 14.93 | 0.1829 | 0.4188 | 0.8145 | 0.0001 | 0.380 |
| 133 | 15.17 | 0.2426 | 0.5512 | 1.0705 | 0.0001 | 0.289 |
| 134 | 15.57 | 0.2543 | 0.7005 | 1.4148 | 0.0000 | 0.227 |
| 135 | 16.08 | 0.1714 | 0.4006 | 0.7812 | 0.0066 | 0.391 |
| 136 | 16.32 | 0.1369 | 0.3153 | 0.6121 | 0.0032 | 0.500 |
| 137 | 16.37 | 0.2279 | 0.4897 | 0.9371 | 0.0000 | 0.325 |
| 138 | 16.59 | 0.1100 | 0.2712 | 0.5331 | 0.0064 | 0.573 |
| 139 | 16.69 | 0.1270 | 0.3096 | 0.6078 | 0.0008 | 0.513 |
| 140 | 16.80 | 0.1568 | 0.3485 | 0.6696 | 0.0301 | 0.420 |
| 141 | 17.14 | 0.0796 | 0.2015 | 0.3967 | 0.0027 | 0.780 |
| 142 | 17.25 | 0.0762 | 0.1974 | 0.3906 | 0.0020 | 0.798 |
| 143 | 17.55 | 0.1482 | 0.3264 | 0.6258 | 0.0291 | 0.448 |
| 144 | 17.62 | 0.0902 | 0.2224 | 0.4352 | 0.0002 | 0.715 |
| 145 | 17.88 | 0.1678 | 0.3874 | 0.7460 | 0.0313 | 0.380 |
| 146 | 17.92 | 0.1820 | 0.3946 | 0.7526 | 0.0034 | 0.400 |
| 147 | 18.12 | 0.0973 | 0.2505 | 0.4932 | 0.0620 | 0.509 |
| 148 | 18.28 | 0.1039 | 0.2379 | 0.4578 | 0.0035 | 0.659 |
| 149 | 18.45 | 0.1504 | 0.3224 | 0.6126 | 0.0110 | 0.477 |
| 150 | 18.71 | 0.1524 | 0.3193 | 0.6043 | 0.0033 | 0.493 |
| 151 | 18.90 | 0.2787 | 0.5558 | 1.0408 | 0.0197 | 0.277 |
| 152 | 19.05 | 0.0914 | 0.1761 | 0.3269 | 0.0021 | 0.893 |
| 153 | 19.08 | 0.1554 | 0.3018 | 0.5618 | 0.0000 | 0.527 |
| 154 | 19.27 | 0.0959 | 0.2019 | 0.3819 | 0.0018 | 0.781 |
| 155 | 19.44 | 0.1006 | 0.2093 | 0.3949 | 0.0009 | 0.757 |
| 156 | 19.48 | 0.1609 | 0.3118 | 0.5796 | 0.0000 | 0.510 |
| 157 | 19.57 | 0.1419 | 0.2779 | 0.5175 | 0.0038 | 0.565 |
| 158 | 19.79 | 0.0897 | 0.1958 | 0.3728 | 0.0014 | 0.807 |
| 159 | 20.01 | 0.0914 | 0.1965 | 0.3718 | 0.0045 | 0.792 |
| 160 | 20.08 | 0.0965 | 0.1962 | 0.3672 | 0.0000 | 0.811 |
| 161 | 20.17 | 0.0626 | 0.1232 | 0.2287 | 0.0019 | 1.27 |
| 162 | 20.40 | 0.1175 | 0.2318 | 0.4327 | 0.0100 | 0.658 |
| 163 | 20.74 | 0.1034 | 0.2114 | 0.3957 | 0.0006 | 0.751 |
| 164 | 21.27 | 0.0818 | 0.1688 | 0.3162 | 0.0200 | 0.843 |
| 165 | 21.47 | 0.0672 | 0.1240 | 0.2270 | 0.0320 | 1.02 |
| 166 | 21.70 | 0.0767 | 0.1315 | 0.2363 | 0.0114 | 1.11 |
| 167 | 21.88 | 0.0461 | 0.0903 | 0.1671 | 0.0112 | 1.57 |
| 168 | 22.18 | 0.0565 | 0.1077 | 0.1980 | 0.0230 | 1.22 |

Over the whole mesh at 300 K, with the branches numbered by frequency and the means weighted by heat capacity:

| Branch | Mean THz | Heat capacity (kJ/(m³ K)) | Mean speed (km/s) | Mean width (THz) | Particle conductivity (mW/(m K)) |
| --- | --- | --- | --- | --- | --- |
| 1 | 0.69 | 16.5 | 0.965 | 0.0722 | 25.5 |
| 2 | 0.82 | 17.4 | 0.911 | 0.0683 | 25.9 |
| 3 | 0.93 | 17.4 | 0.804 | 0.0724 | 12.8 |
| 4 | 1.02 | 17.7 | 0.668 | 0.0799 | 9.4 |
| 5 | 1.12 | 17.7 | 0.536 | 0.0841 | 4.1 |
| 6 | 1.20 | 17.7 | 0.527 | 0.0865 | 4.0 |
| 7 | 1.27 | 17.7 | 0.526 | 0.0830 | 4.0 |
| 8 | 1.33 | 17.7 | 0.502 | 0.0887 | 3.9 |
| 9 | 1.42 | 17.7 | 0.485 | 0.0940 | 3.0 |
| 10 | 1.48 | 17.7 | 0.446 | 0.1033 | 2.4 |
| 11 | 1.54 | 17.7 | 0.403 | 0.1152 | 1.7 |
| 12 | 1.62 | 17.7 | 0.360 | 0.1228 | 1.3 |
| 13 | 1.69 | 17.7 | 0.379 | 0.1276 | 1.3 |
| 14 | 1.75 | 17.7 | 0.396 | 0.1346 | 1.4 |
| 15 | 1.80 | 17.6 | 0.396 | 0.1410 | 1.3 |
| 16 | 1.86 | 17.6 | 0.304 | 0.1407 | 0.8 |
| 17 | 1.93 | 17.6 | 0.315 | 0.1500 | 0.7 |
| 18 | 1.99 | 17.6 | 0.323 | 0.1585 | 0.9 |
| 19 | 2.04 | 17.6 | 0.303 | 0.1679 | 0.7 |
| 20 | 2.10 | 17.6 | 0.308 | 0.1664 | 0.7 |
| 21 | 2.18 | 17.6 | 0.301 | 0.1660 | 0.7 |
| 22 | 2.24 | 17.6 | 0.319 | 0.1763 | 0.6 |
| 23 | 2.30 | 17.6 | 0.282 | 0.1896 | 0.5 |
| 24 | 2.37 | 17.6 | 0.285 | 0.1951 | 0.5 |
| 25 | 2.44 | 17.5 | 0.292 | 0.2013 | 0.5 |
| 26 | 2.52 | 17.5 | 0.338 | 0.2044 | 0.7 |
| 27 | 2.59 | 17.5 | 0.293 | 0.2096 | 0.5 |
| 28 | 2.67 | 17.5 | 0.295 | 0.2223 | 0.4 |
| 29 | 2.75 | 17.5 | 0.328 | 0.2234 | 0.6 |
| 30 | 2.83 | 17.5 | 0.353 | 0.2461 | 0.6 |
| 31 | 2.93 | 17.4 | 0.344 | 0.2416 | 0.6 |
| 32 | 3.00 | 17.4 | 0.387 | 0.2470 | 0.7 |
| 33 | 3.06 | 17.4 | 0.340 | 0.2557 | 0.6 |
| 34 | 3.16 | 17.4 | 0.305 | 0.2590 | 0.4 |
| 35 | 3.24 | 17.4 | 0.259 | 0.2615 | 0.3 |
| 36 | 3.31 | 17.4 | 0.253 | 0.2735 | 0.3 |
| 37 | 3.37 | 17.3 | 0.231 | 0.2812 | 0.2 |
| 38 | 3.43 | 17.3 | 0.226 | 0.2708 | 0.2 |
| 39 | 3.49 | 17.3 | 0.222 | 0.2915 | 0.2 |
| 40 | 3.55 | 17.3 | 0.213 | 0.2978 | 0.2 |
| 41 | 3.61 | 17.3 | 0.227 | 0.3040 | 0.2 |
| 42 | 3.72 | 17.3 | 0.256 | 0.2870 | 0.3 |
| 43 | 3.80 | 17.2 | 0.225 | 0.3066 | 0.2 |
| 44 | 3.90 | 17.2 | 0.205 | 0.3178 | 0.2 |
| 45 | 3.97 | 17.2 | 0.212 | 0.3508 | 0.1 |
| 46 | 4.05 | 17.2 | 0.215 | 0.2759 | 0.2 |
| 47 | 4.13 | 17.1 | 0.151 | 0.2421 | 0.1 |
| 48 | 4.21 | 17.1 | 0.216 | 0.2725 | 0.2 |
| 49 | 4.29 | 17.1 | 0.221 | 0.2739 | 0.2 |
| 50 | 4.36 | 17.1 | 0.229 | 0.2810 | 0.2 |
| 51 | 4.41 | 17.1 | 0.202 | 0.2828 | 0.2 |
| 52 | 4.49 | 17.0 | 0.299 | 0.2908 | 0.4 |
| 53 | 4.60 | 17.0 | 0.248 | 0.2861 | 0.2 |
| 54 | 4.72 | 16.9 | 0.235 | 0.2768 | 0.2 |
| 55 | 4.79 | 16.9 | 0.158 | 0.2540 | 0.1 |
| 56 | 4.85 | 16.9 | 0.219 | 0.2671 | 0.2 |
| 57 | 4.96 | 16.9 | 0.240 | 0.2677 | 0.3 |
| 58 | 5.04 | 16.8 | 0.288 | 0.2733 | 0.3 |
| 59 | 5.14 | 16.8 | 0.265 | 0.2821 | 0.3 |
| 60 | 5.27 | 16.8 | 0.274 | 0.3198 | 0.3 |
| 61 | 5.39 | 16.7 | 0.225 | 0.3385 | 0.2 |
| 62 | 5.47 | 16.7 | 0.198 | 0.3347 | 0.1 |
| 63 | 5.57 | 16.6 | 0.153 | 0.3392 | 0.1 |
| 64 | 5.66 | 16.6 | 0.119 | 0.3139 | 0.1 |
| 65 | 5.77 | 16.6 | 0.290 | 0.3126 | 0.3 |
| 66 | 5.92 | 16.5 | 0.137 | 0.2858 | 0.1 |
| 67 | 6.07 | 16.4 | 0.182 | 0.2904 | 0.1 |
| 68 | 6.17 | 16.4 | 0.150 | 0.2006 | 0.1 |
| 69 | 6.25 | 16.4 | 0.181 | 0.2291 | 0.2 |
| 70 | 6.36 | 16.3 | 0.137 | 0.2936 | 0.1 |
| 71 | 6.46 | 16.3 | 0.093 | 0.2350 | 0.0 |
| 72 | 6.55 | 16.2 | 0.112 | 0.2141 | 0.1 |
| 73 | 6.61 | 16.2 | 0.152 | 0.2690 | 0.1 |
| 74 | 6.67 | 16.2 | 0.139 | 0.2563 | 0.1 |
| 75 | 6.72 | 16.2 | 0.141 | 0.2637 | 0.1 |
| 76 | 6.77 | 16.1 | 0.116 | 0.2742 | 0.1 |
| 77 | 6.83 | 16.1 | 0.164 | 0.3052 | 0.1 |
| 78 | 6.90 | 16.1 | 0.152 | 0.2810 | 0.1 |
| 79 | 6.99 | 16.0 | 0.113 | 0.2814 | 0.0 |
| 80 | 7.05 | 16.0 | 0.098 | 0.3134 | 0.0 |
| 81 | 7.12 | 16.0 | 0.150 | 0.2699 | 0.1 |
| 82 | 7.22 | 15.9 | 0.150 | 0.2998 | 0.1 |
| 83 | 7.28 | 15.9 | 0.101 | 0.2438 | 0.0 |
| 84 | 7.38 | 15.8 | 0.188 | 0.2975 | 0.1 |
| 85 | 7.50 | 15.8 | 0.123 | 0.2892 | 0.1 |
| 86 | 7.56 | 15.8 | 0.101 | 0.2858 | 0.0 |
| 87 | 7.60 | 15.7 | 0.096 | 0.2915 | 0.0 |
| 88 | 7.69 | 15.7 | 0.172 | 0.3441 | 0.1 |
| 89 | 7.77 | 15.6 | 0.154 | 0.3579 | 0.1 |
| 90 | 7.87 | 15.6 | 0.145 | 0.2532 | 0.1 |
| 91 | 7.99 | 15.5 | 0.154 | 0.2608 | 0.1 |
| 92 | 8.06 | 15.5 | 0.103 | 0.3426 | 0.0 |
| 93 | 8.12 | 15.5 | 0.090 | 0.2185 | 0.0 |
| 94 | 8.21 | 15.4 | 0.126 | 0.2775 | 0.1 |
| 95 | 8.26 | 15.4 | 0.076 | 0.2930 | 0.0 |
| 96 | 8.36 | 15.3 | 0.077 | 0.2352 | 0.0 |
| 97 | 8.43 | 15.3 | 0.111 | 0.2917 | 0.0 |
| 98 | 8.48 | 15.3 | 0.136 | 0.3063 | 0.1 |
| 99 | 8.63 | 15.2 | 0.148 | 0.2121 | 0.1 |
| 100 | 8.75 | 15.1 | 0.151 | 0.4356 | 0.1 |
| 101 | 8.81 | 15.1 | 0.087 | 0.3076 | 0.0 |
| 102 | 8.91 | 15.0 | 0.133 | 0.3214 | 0.1 |
| 103 | 9.04 | 15.0 | 0.145 | 0.2509 | 0.1 |
| 104 | 9.26 | 14.8 | 0.110 | 0.2326 | 0.1 |
| 105 | 9.35 | 14.8 | 0.073 | 0.2576 | 0.0 |
| 106 | 9.48 | 14.7 | 0.076 | 0.1982 | 0.0 |
| 107 | 9.56 | 14.7 | 0.102 | 0.2554 | 0.0 |
| 108 | 9.64 | 14.6 | 0.069 | 0.2934 | 0.0 |
| 109 | 9.75 | 14.6 | 0.066 | 0.2773 | 0.0 |
| 110 | 9.95 | 14.4 | 0.151 | 0.2940 | 0.1 |
| 111 | 10.11 | 14.4 | 0.063 | 0.2670 | 0.0 |
| 112 | 10.19 | 14.3 | 0.067 | 0.3600 | 0.0 |
| 113 | 10.34 | 14.2 | 0.176 | 0.3577 | 0.1 |
| 114 | 10.47 | 14.1 | 0.114 | 0.3406 | 0.0 |
| 115 | 10.61 | 14.1 | 0.142 | 0.2992 | 0.1 |
| 116 | 10.73 | 14.0 | 0.173 | 0.2642 | 0.1 |
| 117 | 10.89 | 13.9 | 0.188 | 0.3494 | 0.1 |
| 118 | 11.00 | 13.8 | 0.163 | 0.3982 | 0.1 |
| 119 | 11.11 | 13.7 | 0.101 | 0.4677 | 0.0 |
| 120 | 11.18 | 13.7 | 0.081 | 0.4363 | 0.0 |
| 121 | 11.29 | 13.6 | 0.111 | 0.4015 | 0.0 |
| 122 | 11.38 | 13.6 | 0.200 | 0.3736 | 0.1 |
| 123 | 11.77 | 13.3 | 0.060 | 0.4382 | 0.0 |
| 124 | 12.58 | 12.8 | 0.156 | 0.4755 | 0.1 |
| 125 | 12.90 | 12.6 | 0.169 | 0.7118 | 0.0 |
| 126 | 13.49 | 12.2 | 0.419 | 0.5979 | 0.2 |
| 127 | 13.83 | 12.0 | 0.498 | 0.6095 | 0.4 |
| 128 | 14.01 | 11.9 | 0.310 | 0.6003 | 0.2 |
| 129 | 14.27 | 11.7 | 0.412 | 0.4541 | 0.3 |
| 130 | 14.41 | 11.6 | 0.444 | 0.4398 | 0.3 |
| 131 | 14.67 | 11.5 | 0.456 | 0.4991 | 0.3 |
| 132 | 15.01 | 11.2 | 0.498 | 0.4664 | 0.4 |
| 133 | 15.30 | 11.0 | 0.416 | 0.5262 | 0.3 |
| 134 | 15.51 | 10.9 | 0.252 | 0.5721 | 0.1 |
| 135 | 16.10 | 10.5 | 0.072 | 0.4210 | 0.0 |
| 136 | 16.26 | 10.4 | 0.205 | 0.4491 | 0.1 |
| 137 | 16.51 | 10.2 | 0.337 | 0.3954 | 0.2 |
| 138 | 16.63 | 10.2 | 0.240 | 0.2960 | 0.1 |
| 139 | 16.78 | 10.1 | 0.202 | 0.3466 | 0.1 |
| 140 | 16.96 | 10.0 | 0.339 | 0.2623 | 0.3 |
| 141 | 17.14 | 9.8 | 0.426 | 0.2380 | 0.5 |
| 142 | 17.30 | 9.7 | 0.369 | 0.2626 | 0.4 |
| 143 | 17.53 | 9.6 | 0.267 | 0.3130 | 0.2 |
| 144 | 17.68 | 9.5 | 0.253 | 0.3084 | 0.1 |
| 145 | 17.83 | 9.4 | 0.344 | 0.3546 | 0.2 |
| 146 | 17.94 | 9.3 | 0.341 | 0.3685 | 0.2 |
| 147 | 18.09 | 9.2 | 0.382 | 0.2795 | 0.3 |
| 148 | 18.28 | 9.1 | 0.493 | 0.2990 | 0.5 |
| 149 | 18.45 | 9.0 | 0.409 | 0.2985 | 0.3 |
| 150 | 18.71 | 8.8 | 0.316 | 0.3086 | 0.2 |
| 151 | 18.92 | 8.7 | 0.265 | 0.4114 | 0.1 |
| 152 | 19.03 | 8.6 | 0.214 | 0.2892 | 0.1 |
| 153 | 19.13 | 8.6 | 0.260 | 0.2084 | 0.2 |
| 154 | 19.27 | 8.5 | 0.273 | 0.2347 | 0.2 |
| 155 | 19.37 | 8.4 | 0.295 | 0.2333 | 0.2 |
| 156 | 19.55 | 8.3 | 0.237 | 0.2921 | 0.1 |
| 157 | 19.65 | 8.3 | 0.307 | 0.2969 | 0.2 |
| 158 | 19.82 | 8.2 | 0.134 | 0.1754 | 0.1 |
| 159 | 19.94 | 8.1 | 0.225 | 0.1898 | 0.2 |
| 160 | 20.03 | 8.0 | 0.117 | 0.2934 | 0.0 |
| 161 | 20.19 | 7.9 | 0.158 | 0.1178 | 0.1 |
| 162 | 20.35 | 7.9 | 0.395 | 0.2128 | 0.4 |
| 163 | 20.63 | 7.7 | 0.483 | 0.2220 | 0.5 |
| 164 | 21.18 | 7.4 | 0.317 | 0.2162 | 0.3 |
| 165 | 21.48 | 7.2 | 0.134 | 0.1721 | 0.1 |
| 166 | 21.74 | 7.1 | 0.352 | 0.1093 | 0.6 |
| 167 | 21.95 | 7.0 | 0.331 | 0.1571 | 0.4 |
| 168 | 22.12 | 6.9 | 0.224 | 0.1526 | 0.2 |

The heat capacity comes to 2.44 MJ/(m³ K), and the last column to 0.134 W/(m K). The mean mode moves at 0.25 km/s and has a width of 0.27 THz, against a mean spacing between branches of 22.19/168 = 0.13 THz. Weighted by the particle conductivity, the median speed is 0.95 km/s, the median lifetime 2.1 ps and the median mean free path 2.1 nm.

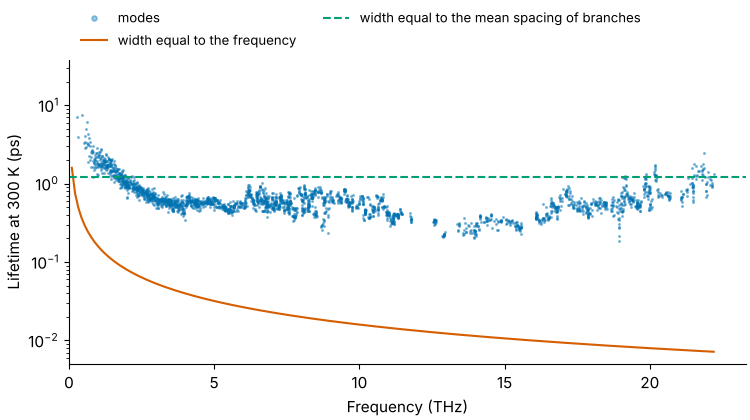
The lifetimes at 300 K of 2,500 modes of ordering F3-1, picked at random from the mesh's distinct wave vectors. Modes below the dashed line overlap their neighbours, as do some above it where branches crowd. Below the solid line a mode would hardly oscillate, and none of those drawn lies there.

#### The conductivity

Conductivities are in W/(m K). x, y and z are the Cartesian axes in which the conventional cell's unit vectors are a = (1.000, 0.000, 0.000), b = (−0.235, 0.972, 0.000), c = (−0.060, −0.031, 0.998).

| T (K) | xx | yy | zz | yz | xz | xy | Mean as particles | Mean between branches | Mean in total | Width ÷ frequency, capped at 100%, mean by heat capacity |
| --- | --- | --- | --- | --- | --- | --- | --- | --- | --- | --- |
| 50 | 1.621 | 0.801 | 0.367 | 0.005 | 0.003 | −0.160 | 0.865 | 0.065 | 0.930 | 1.0% |
| 100 | 0.829 | 0.510 | 0.315 | −0.011 | −0.023 | −0.060 | 0.389 | 0.162 | 0.551 | 2.0% |
| 150 | 0.647 | 0.474 | 0.339 | −0.017 | −0.030 | −0.033 | 0.256 | 0.230 | 0.487 | 2.8% |
| 200 | 0.581 | 0.478 | 0.371 | −0.021 | −0.033 | −0.020 | 0.194 | 0.282 | 0.477 | 3.6% |
| 300 | 0.540 | 0.507 | 0.428 | −0.025 | −0.033 | −0.007 | 0.134 | 0.357 | 0.491 | 5.1% |
| 400 | 0.531 | 0.534 | 0.468 | −0.027 | −0.031 | −0.001 | 0.103 | 0.408 | 0.511 | 6.5% |
| 500 | 0.531 | 0.556 | 0.499 | −0.029 | −0.028 | 0.002 | 0.084 | 0.445 | 0.529 | 8.0% |
| 600 | 0.535 | 0.575 | 0.523 | −0.029 | −0.025 | 0.004 | 0.070 | 0.474 | 0.544 | 9.5% |
| 750 | 0.545 | 0.599 | 0.552 | −0.029 | −0.021 | 0.005 | 0.057 | 0.508 | 0.565 | 11.8% |
| 900 | 0.557 | 0.619 | 0.575 | −0.028 | −0.016 | 0.006 | 0.048 | 0.536 | 0.584 | 14.1% |

At 300 K the principal values are 0.412, 0.514 and 0.549, and the terms between branches give 73% of the mean. From 300 to 600 K the mean goes as T to the power 0.15, where particles with a classical heat capacity would give −1. The value at 50 K hangs on few modes, and is the least sure.

With the heat capacity C, the mean conductivity gives the diffusivity κ/C, which sets how fast a change of temperature spreads, and the effusivity √(κC), which sets how much heat a surface takes up.

| T (K) | κ (W/(m K)) | C (MJ/(m³ K)) | Diffusivity (mm²/s) | Effusivity (W √s/(m² K)) |
| --- | --- | --- | --- | --- |
| 100 | 0.551 | 1.28 | 0.431 | 840 |
| 300 | 0.491 | 2.44 | 0.202 | 1090 |
| 600 | 0.544 | 2.81 | 0.193 | 1240 |

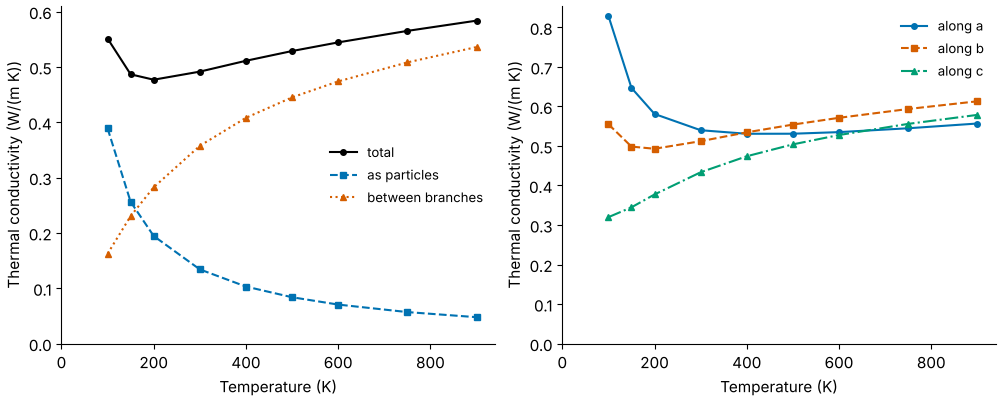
The lattice's thermal conductivity of ordering F3-1, from the first run (on a mesh, with Lorentzian lines), as the mean over directions with its two parts (left), and in total along the conventional cell's axes (right).

#### Which phonons carry it

| Frequency (THz) | Particle conductivity at 300 K (mW/(m K)) |
| --- | --- |
| 0.00 to 1.11 | 76.3 |
| 1.11 to 2.22 | 30.1 |
| 2.22 to 3.33 | 7.6 |
| 3.33 to 4.44 | 3.0 |
| 4.44 to 5.55 | 2.7 |
| 5.55 to 6.66 | 1.2 |
| 6.66 to 7.77 | 1.1 |
| 7.77 to 8.88 | 0.7 |
| 8.88 to 9.99 | 0.4 |
| 9.99 to 11.10 | 0.6 |
| 11.10 to 12.21 | 0.2 |
| 12.21 to 13.32 | 0.1 |
| 13.32 to 14.43 | 1.3 |
| 14.43 to 15.54 | 1.2 |
| 15.54 to 16.65 | 0.4 |
| 16.65 to 17.76 | 1.7 |
| 17.76 to 18.87 | 1.7 |
| 18.87 to 19.98 | 1.3 |
| 19.98 to 21.09 | 1.1 |
| 21.09 to 22.20 | 1.4 |

| Mean free path up to (nm) | Share of the particle conductivity |
| --- | --- |
| 0.060 | 0.4% |
| 0.12 | 2.7% |
| 0.24 | 10.8% |
| 0.48 | 21.8% |
| 0.96 | 33.2% |
| 1.9 | 48.3% |
| 3.9 | 64.3% |
| 7.7 | 85.5% |

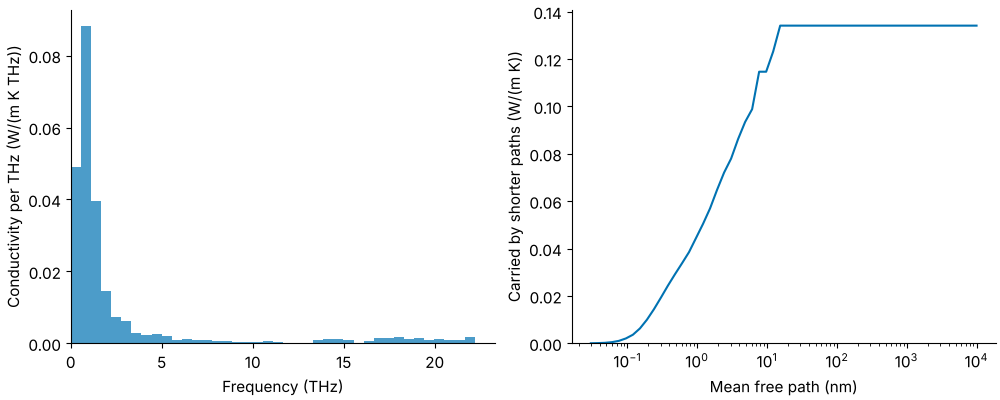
Which phonons of ordering F3-1 carry the particle part of the conductivity at 300 K, by frequency (left) and accumulated over mean free path (right). Half of it comes from under 1.0 THz, and half from paths shorter than 2.1 nm.

Walls a distance L apart add a rate of about v/L to each mode. This is the mean conductivity with them, taking the terms between branches as unchanged, beside that of an isotopically pure crystal.

| T (K) | Large crystal | L = 10 nm | L = 30 nm | L = 100 nm | L = 1,000 nm | No isotopes |
| --- | --- | --- | --- | --- | --- | --- |
| 100 | 0.551 | 0.370 | 0.446 | 0.506 | 0.546 | 0.552 |
| 300 | 0.491 | 0.461 | 0.477 | 0.487 | 0.491 | 0.492 |
| 600 | 0.544 | 0.535 | 0.540 | 0.543 | 0.544 | 0.545 |

#### Convergence

At 300 K, as means over directions in W/(m K):

| Run | Wave vectors | Range of the constants (Å) | As particles | Between branches | Total |
| --- | --- | --- | --- | --- | --- |
| Main | 56 | 5.32 | 0.134 | 0.357 | 0.491 |
| Coarser mesh | 30 | 5.32 | 0.112 | 0.356 | 0.468 |
| Coarser mesh and shorter range | 30 | 4.36 | 0.110 | 0.356 | 0.467 |

The conductivity of ordering F3-1 by mesh, at 300 K in W/(m K):

| Run | Wave vectors | Of those, on the line through Γ along the cell's longest repeat | Along that repeat | Along a | Along b | Along c | Mean | Largest share of the particle part in one mode and its images |
| --- | --- | --- | --- | --- | --- | --- | --- | --- |
| Main | 56 | 2 | 0.428 | 0.540 | 0.512 | 0.433 | 0.491 | 4% |
| Second run | 84 | 3 | 0.473 | 0.540 | 0.512 | 0.478 | 0.508 | 3% |

The runs' differences give an error bar on the mean at 300 K. Where the finer mesh gives more, what a mesh misses is taken to go as its spacing.

| Source | Arithmetic | Change (W/(m K)) |
| --- | --- | --- |
| Mesh, carried on to an endless one | (0.491 − 0.468)/(∛(56/30) − 1) | 0.099 |
| Range of the constants | 0.467 − 0.468 | −0.001 |

The root of the sum of their squares is 0.099 W/(m K).

A finite mesh misses the longest sound waves, and relaxation times treat collisions that keep the crystal momentum as if they resisted the flow. Both tend to make the value too low, and leaving out four-phonon scattering and defects makes it too high.

### Ordering F3-3

The structure (56 atoms in the primitive cell) is at rest in the potential, and its harmonic constants come from a supercell of 392 atoms.

#### How anharmonic it is

Six supercells were drawn at each temperature from the harmonic phonons' own distribution of displacements, with zero-point motion and without modes under 0.3 THz. The measure is the rms of the force that the harmonic constants miss, over the rms of the whole force. Perturbation theory is taken here to be rough where that passes 0.4.

| T (K) | All atoms | F | Ge | Ru | Hg | Pb |
| --- | --- | --- | --- | --- | --- | --- |
| 100 | 0.214 | 0.212 | 0.223 | 0.199 | 0.301 | 0.231 |
| 300 | 0.344 | 0.366 | 0.302 | 0.244 | 0.464 | 0.385 |
| 600 | 0.460 | 0.482 | 0.390 | 0.348 | 0.616 | 0.514 |

#### Third-order force constants

Each atom of the primitive cell was moved by ±0.03 Å along each axis, together with each atom within 5.05 Å of it, in a supercell of 168 atoms. That took 77,400 supercells. From the force F on a third atom, Φ = −[F(+,+) − F(+,−) − F(−,+) + F(−,−)]/(4h²), where h is the step. The constants were kept for the 39,836 ordered sets of three atoms, the first in the primitive cell, that all lie within that range of one another. They should not depend on the order of the three, and averaging over the orders changed them by 0.23%. They should also sum to zero over any one atom, since moving the whole crystal costs nothing. The cut-off breaks that rule slightly, and restoring it changed them by 1.16%.

#### Widths

A mode decays into two others, or merges with one, at a rate given by the golden rule, and its width is that rate over 2π. The sum runs over a mesh of 56 wave vectors, of which 30 are distinct, with tetrahedra for the conservation of energy. Natural isotopes add a width that doesn't depend on temperature. Widths here are full widths in THz, and a lifetime is τ = 1/(2π × width). These are the optical modes at Γ. The rule fails for a mode that is wider than its frequency, and overstates the isotopes' width in a flat branch. No separate long-range electric term is added to the phonons, so the splitting of longitudinal from transverse optical modes is missing at Γ and rough near it.

| Mode | THz | Width at 100 K | 300 K | 600 K | From isotopes | Lifetime at 300 K (ps) |
| --- | --- | --- | --- | --- | --- | --- |
| 4 | 0.78 | 0.0873 | 0.2722 | 0.5473 | 0.0000 | 0.585 |
| 5 | 0.92 | 0.1034 | 0.3247 | 0.6538 | 0.0000 | 0.490 |
| 6 | 0.95 | 0.0252 | 0.0819 | 0.1654 | 0.0000 | 1.94 |
| 7 | 1.03 | 0.0228 | 0.0748 | 0.1513 | 0.0000 | 2.13 |
| 8 | 1.24 | 0.0894 | 0.2814 | 0.5664 | 0.0001 | 0.565 |
| 9 | 1.31 | 0.1061 | 0.3314 | 0.6662 | 0.0000 | 0.480 |
| 10 | 1.38 | 0.0699 | 0.2238 | 0.4514 | 0.0001 | 0.711 |
| 11 | 1.48 | 0.0590 | 0.1891 | 0.3815 | 0.0001 | 0.841 |
| 12 | 1.49 | 0.1144 | 0.3590 | 0.7223 | 0.0001 | 0.443 |
| 13 | 1.50 | 0.0916 | 0.2985 | 0.6037 | 0.0001 | 0.533 |
| 14 | 1.62 | 0.0614 | 0.2008 | 0.4061 | 0.0001 | 0.792 |
| 15 | 1.68 | 0.1468 | 0.4555 | 0.9156 | 0.0001 | 0.349 |
| 16 | 1.73 | 0.0879 | 0.2784 | 0.5607 | 0.0002 | 0.571 |
| 17 | 1.79 | 0.0684 | 0.2223 | 0.4492 | 0.0001 | 0.716 |
| 18 | 1.83 | 0.0700 | 0.2273 | 0.4595 | 0.0001 | 0.700 |
| 19 | 1.90 | 0.0674 | 0.2185 | 0.4415 | 0.0001 | 0.728 |
| 20 | 1.95 | 0.0579 | 0.1899 | 0.3844 | 0.0001 | 0.838 |
| 21 | 2.08 | 0.0799 | 0.2546 | 0.5136 | 0.0001 | 0.625 |
| 22 | 2.13 | 0.0817 | 0.2611 | 0.5269 | 0.0002 | 0.609 |
| 23 | 2.19 | 0.0795 | 0.2562 | 0.5176 | 0.0001 | 0.621 |
| 24 | 2.24 | 0.0904 | 0.2868 | 0.5785 | 0.0001 | 0.555 |
| 25 | 2.30 | 0.0978 | 0.3156 | 0.6381 | 0.0001 | 0.504 |
| 26 | 2.38 | 0.1063 | 0.3428 | 0.6930 | 0.0000 | 0.464 |
| 27 | 2.51 | 0.1243 | 0.3997 | 0.8083 | 0.0001 | 0.398 |
| 28 | 2.54 | 0.0831 | 0.2657 | 0.5364 | 0.0001 | 0.599 |
| 29 | 2.62 | 0.1109 | 0.3525 | 0.7110 | 0.0001 | 0.451 |
| 30 | 2.68 | 0.0943 | 0.3042 | 0.6148 | 0.0002 | 0.523 |
| 31 | 2.77 | 0.0864 | 0.2786 | 0.5634 | 0.0002 | 0.571 |
| 32 | 2.78 | 0.1758 | 0.5468 | 1.1004 | 0.0002 | 0.291 |
| 33 | 2.90 | 0.1132 | 0.3620 | 0.7310 | 0.0001 | 0.440 |
| 34 | 2.96 | 0.1178 | 0.3732 | 0.7535 | 0.0002 | 0.426 |
| 35 | 3.12 | 0.1000 | 0.3161 | 0.6381 | 0.0001 | 0.503 |
| 36 | 3.15 | 0.1310 | 0.4127 | 0.8326 | 0.0001 | 0.386 |
| 37 | 3.21 | 0.1022 | 0.3282 | 0.6644 | 0.0001 | 0.485 |
| 38 | 3.30 | 0.0783 | 0.2563 | 0.5207 | 0.0001 | 0.621 |
| 39 | 3.42 | 0.1086 | 0.3436 | 0.6937 | 0.0003 | 0.463 |
| 40 | 3.50 | 0.1467 | 0.4637 | 0.9364 | 0.0004 | 0.343 |
| 41 | 3.54 | 0.1193 | 0.3714 | 0.7483 | 0.0004 | 0.428 |
| 42 | 3.57 | 0.0863 | 0.2765 | 0.5592 | 0.0004 | 0.575 |
| 43 | 3.68 | 0.1397 | 0.4291 | 0.8638 | 0.0002 | 0.371 |
| 44 | 3.78 | 0.1175 | 0.3822 | 0.7754 | 0.0001 | 0.416 |
| 45 | 3.94 | 0.1245 | 0.3867 | 0.7794 | 0.0001 | 0.411 |
| 46 | 4.02 | 0.1473 | 0.4542 | 0.9139 | 0.0001 | 0.350 |
| 47 | 4.05 | 0.1021 | 0.3263 | 0.6603 | 0.0002 | 0.488 |
| 48 | 4.19 | 0.1006 | 0.3161 | 0.6393 | 0.0000 | 0.503 |
| 49 | 4.19 | 0.0914 | 0.2930 | 0.5942 | 0.0000 | 0.543 |
| 50 | 4.29 | 0.1228 | 0.3854 | 0.7780 | 0.0002 | 0.413 |
| 51 | 4.34 | 0.0939 | 0.3013 | 0.6104 | 0.0001 | 0.528 |
| 52 | 4.48 | 0.1119 | 0.3630 | 0.7387 | 0.0002 | 0.438 |
| 53 | 4.60 | 0.0970 | 0.3064 | 0.6230 | 0.0001 | 0.519 |
| 54 | 4.70 | 0.1037 | 0.3332 | 0.6763 | 0.0009 | 0.477 |
| 55 | 4.73 | 0.1037 | 0.3288 | 0.6664 | 0.0003 | 0.484 |
| 56 | 4.87 | 0.1028 | 0.3359 | 0.6834 | 0.0003 | 0.473 |
| 57 | 5.08 | 0.1056 | 0.3428 | 0.6965 | 0.0002 | 0.464 |
| 58 | 5.19 | 0.1194 | 0.3706 | 0.7510 | 0.0002 | 0.429 |
| 59 | 5.27 | 0.1014 | 0.3219 | 0.6534 | 0.0001 | 0.494 |
| 60 | 5.32 | 0.1204 | 0.3922 | 0.7986 | 0.0004 | 0.405 |
| 61 | 5.41 | 0.1115 | 0.3537 | 0.7166 | 0.0006 | 0.449 |
| 62 | 5.54 | 0.1188 | 0.3797 | 0.7742 | 0.0001 | 0.419 |
| 63 | 5.64 | 0.1147 | 0.3719 | 0.7582 | 0.0004 | 0.428 |
| 64 | 5.69 | 0.1352 | 0.4287 | 0.8708 | 0.0002 | 0.371 |
| 65 | 5.81 | 0.1297 | 0.4047 | 0.8202 | 0.0003 | 0.393 |
| 66 | 5.87 | 0.1099 | 0.3546 | 0.7220 | 0.0000 | 0.449 |
| 67 | 6.05 | 0.1012 | 0.3174 | 0.6426 | 0.0001 | 0.501 |
| 68 | 6.16 | 0.0636 | 0.1941 | 0.3911 | 0.0001 | 0.819 |
| 69 | 6.22 | 0.0812 | 0.2536 | 0.5121 | 0.0000 | 0.628 |
| 70 | 6.33 | 0.0770 | 0.2407 | 0.4868 | 0.0000 | 0.661 |
| 71 | 6.39 | 0.0827 | 0.2583 | 0.5222 | 0.0001 | 0.616 |
| 72 | 6.43 | 0.1319 | 0.4211 | 0.8585 | 0.0002 | 0.378 |
| 73 | 6.47 | 0.0845 | 0.2566 | 0.5178 | 0.0003 | 0.620 |
| 74 | 6.54 | 0.0926 | 0.2986 | 0.6081 | 0.0001 | 0.533 |
| 75 | 6.62 | 0.0850 | 0.2686 | 0.5448 | 0.0000 | 0.593 |
| 76 | 6.69 | 0.0898 | 0.2713 | 0.5462 | 0.0001 | 0.586 |
| 77 | 6.71 | 0.1161 | 0.3632 | 0.7376 | 0.0000 | 0.438 |
| 78 | 6.85 | 0.0917 | 0.2959 | 0.6045 | 0.0004 | 0.537 |
| 79 | 6.94 | 0.1116 | 0.3401 | 0.6861 | 0.0000 | 0.468 |
| 80 | 7.04 | 0.1244 | 0.3802 | 0.7691 | 0.0003 | 0.418 |
| 81 | 7.08 | 0.0941 | 0.2877 | 0.5813 | 0.0005 | 0.552 |
| 82 | 7.20 | 0.1463 | 0.4449 | 0.8990 | 0.0000 | 0.358 |
| 83 | 7.26 | 0.1146 | 0.3472 | 0.7006 | 0.0000 | 0.458 |
| 84 | 7.35 | 0.0881 | 0.2639 | 0.5328 | 0.0001 | 0.603 |
| 85 | 7.37 | 0.0922 | 0.2734 | 0.5499 | 0.0001 | 0.582 |
| 86 | 7.55 | 0.1300 | 0.3988 | 0.8076 | 0.0000 | 0.399 |
| 87 | 7.67 | 0.0692 | 0.2025 | 0.4089 | 0.0042 | 0.770 |
| 88 | 7.83 | 0.1339 | 0.4086 | 0.8274 | 0.0011 | 0.388 |
| 89 | 7.86 | 0.1538 | 0.4798 | 0.9748 | 0.0008 | 0.331 |
| 90 | 7.94 | 0.0895 | 0.2665 | 0.5391 | 0.0008 | 0.595 |
| 91 | 8.04 | 0.0885 | 0.2540 | 0.5100 | 0.0000 | 0.627 |
| 92 | 8.13 | 0.2029 | 0.5670 | 1.1339 | 0.0014 | 0.280 |
| 93 | 8.23 | 0.1097 | 0.3098 | 0.6215 | 0.0165 | 0.488 |
| 94 | 8.24 | 0.0843 | 0.2487 | 0.5021 | 0.0002 | 0.639 |
| 95 | 8.28 | 0.1170 | 0.3414 | 0.6889 | 0.0014 | 0.464 |
| 96 | 8.33 | 0.0924 | 0.2803 | 0.5694 | 0.0011 | 0.566 |
| 97 | 8.43 | 0.0846 | 0.2360 | 0.4714 | 0.0011 | 0.671 |
| 98 | 8.45 | 0.1229 | 0.3632 | 0.7352 | 0.0001 | 0.438 |
| 99 | 8.71 | 0.0788 | 0.2095 | 0.4162 | 0.0096 | 0.726 |
| 100 | 8.78 | 0.0922 | 0.2553 | 0.5112 | 0.0072 | 0.606 |
| 101 | 8.82 | 0.0975 | 0.2883 | 0.5838 | 0.0158 | 0.523 |
| 102 | 8.90 | 0.0978 | 0.2769 | 0.5550 | 0.0067 | 0.561 |
| 103 | 9.00 | 0.1668 | 0.4749 | 0.9547 | 0.0089 | 0.329 |
| 104 | 9.33 | 0.1018 | 0.2814 | 0.5639 | 0.0012 | 0.563 |
| 105 | 9.35 | 0.0858 | 0.2472 | 0.5006 | 0.0006 | 0.642 |
| 106 | 9.39 | 0.1032 | 0.2906 | 0.5827 | 0.0000 | 0.548 |
| 107 | 9.49 | 0.1107 | 0.3195 | 0.6423 | 0.0038 | 0.492 |
| 108 | 9.52 | 0.1048 | 0.2994 | 0.6011 | 0.0169 | 0.503 |
| 109 | 9.76 | 0.0733 | 0.2092 | 0.4214 | 0.0691 | 0.572 |
| 110 | 9.84 | 0.0885 | 0.2409 | 0.4809 | 0.0000 | 0.661 |
| 111 | 9.96 | 0.0600 | 0.1809 | 0.3682 | 0.0027 | 0.867 |
| 112 | 10.21 | 0.1215 | 0.3345 | 0.6690 | 0.0000 | 0.476 |
| 113 | 10.38 | 0.1051 | 0.3098 | 0.6252 | 0.0015 | 0.511 |
| 114 | 10.52 | 0.0943 | 0.2844 | 0.5787 | 0.0278 | 0.510 |
| 115 | 10.53 | 0.1118 | 0.3200 | 0.6428 | 0.0030 | 0.493 |
| 116 | 10.70 | 0.1303 | 0.3689 | 0.7398 | 0.0098 | 0.420 |
| 117 | 10.92 | 0.1358 | 0.3888 | 0.7835 | 0.0296 | 0.380 |
| 118 | 11.09 | 0.1544 | 0.4247 | 0.8538 | 0.0000 | 0.375 |
| 119 | 11.18 | 0.1613 | 0.4416 | 0.8833 | 0.1441 | 0.272 |
| 120 | 11.33 | 0.1590 | 0.4337 | 0.8665 | 0.0319 | 0.342 |
| 121 | 11.40 | 0.1588 | 0.4184 | 0.8315 | 0.0096 | 0.372 |
| 122 | 11.73 | 0.1931 | 0.4839 | 0.9550 | 0.0007 | 0.328 |
| 123 | 12.05 | 0.1238 | 0.3219 | 0.6410 | 0.0010 | 0.493 |
| 124 | 12.54 | 0.1915 | 0.5123 | 1.0250 | 0.0000 | 0.311 |
| 125 | 13.00 | 0.2373 | 0.5788 | 1.1403 | 0.0003 | 0.275 |
| 126 | 13.43 | 0.3639 | 0.9270 | 1.8386 | 0.0000 | 0.172 |
| 127 | 13.61 | 0.1814 | 0.4642 | 0.9201 | 0.0000 | 0.343 |
| 128 | 13.95 | 0.3593 | 0.8860 | 1.7428 | 0.0003 | 0.180 |
| 129 | 14.22 | 0.1900 | 0.4735 | 0.9359 | 0.0000 | 0.336 |
| 130 | 14.44 | 0.1757 | 0.4772 | 0.9601 | 0.0001 | 0.333 |
| 131 | 14.50 | 0.1436 | 0.3648 | 0.7244 | 0.0000 | 0.436 |
| 132 | 14.97 | 0.2236 | 0.5267 | 1.0264 | 0.0001 | 0.302 |
| 133 | 15.32 | 0.2042 | 0.5027 | 0.9865 | 0.0001 | 0.317 |
| 134 | 15.74 | 0.1355 | 0.3889 | 0.7887 | 0.0041 | 0.405 |
| 135 | 16.21 | 0.2661 | 0.5859 | 1.1261 | 0.0227 | 0.262 |
| 136 | 16.39 | 0.1502 | 0.3664 | 0.7176 | 0.0046 | 0.429 |
| 137 | 16.54 | 0.1566 | 0.3587 | 0.6937 | 0.0034 | 0.440 |
| 138 | 16.58 | 0.1421 | 0.3348 | 0.6523 | 0.0008 | 0.474 |
| 139 | 16.68 | 0.1688 | 0.3989 | 0.7756 | 0.0021 | 0.397 |
| 140 | 16.94 | 0.1814 | 0.4194 | 0.8111 | 0.0012 | 0.378 |
| 141 | 17.13 | 0.1285 | 0.3197 | 0.6275 | 0.0007 | 0.497 |
| 142 | 17.14 | 0.1199 | 0.2923 | 0.5709 | 0.0081 | 0.530 |
| 143 | 17.25 | 0.0986 | 0.2637 | 0.5226 | 0.0011 | 0.601 |
| 144 | 17.60 | 0.1507 | 0.3664 | 0.7156 | 0.0151 | 0.417 |
| 145 | 17.83 | 0.2386 | 0.6566 | 1.3070 | 0.0516 | 0.225 |
| 146 | 18.05 | 0.1728 | 0.3875 | 0.7440 | 0.0034 | 0.407 |
| 147 | 18.12 | 0.1440 | 0.3616 | 0.7079 | 0.0035 | 0.436 |
| 148 | 18.17 | 0.1656 | 0.4039 | 0.7863 | 0.0106 | 0.384 |
| 149 | 18.33 | 0.1258 | 0.3189 | 0.6246 | 0.0063 | 0.489 |
| 150 | 18.60 | 0.1729 | 0.4234 | 0.8231 | 0.0018 | 0.374 |
| 151 | 18.72 | 0.2329 | 0.5833 | 1.1373 | 0.0026 | 0.272 |
| 152 | 18.92 | 0.1251 | 0.2948 | 0.5688 | 0.0021 | 0.536 |
| 153 | 19.04 | 0.1155 | 0.2872 | 0.5591 | 0.0033 | 0.548 |
| 154 | 19.09 | 0.2002 | 0.4106 | 0.7714 | 0.0002 | 0.387 |
| 155 | 19.26 | 0.1234 | 0.2832 | 0.5439 | 0.0016 | 0.559 |
| 156 | 19.36 | 0.1547 | 0.3409 | 0.6505 | 0.0069 | 0.458 |
| 157 | 19.48 | 0.2044 | 0.3917 | 0.7264 | 0.0162 | 0.390 |
| 158 | 19.52 | 0.1543 | 0.3033 | 0.5650 | 0.0002 | 0.524 |
| 159 | 20.02 | 0.1370 | 0.2941 | 0.5568 | 0.0034 | 0.535 |
| 160 | 20.16 | 0.2740 | 0.5681 | 1.0663 | 0.0048 | 0.278 |
| 161 | 20.33 | 0.0512 | 0.1055 | 0.1977 | 0.0012 | 1.49 |
| 162 | 20.68 | 0.1095 | 0.2510 | 0.4811 | 0.0075 | 0.616 |
| 163 | 21.14 | 0.1105 | 0.2124 | 0.3926 | 0.0852 | 0.535 |
| 164 | 21.37 | 0.0572 | 0.1159 | 0.2164 | 0.0011 | 1.36 |
| 165 | 21.51 | 0.0785 | 0.1306 | 0.2337 | 0.0196 | 1.06 |
| 166 | 21.66 | 0.0675 | 0.1204 | 0.2184 | 0.0215 | 1.12 |
| 167 | 21.86 | 0.0585 | 0.1173 | 0.2182 | 0.0134 | 1.22 |
| 168 | 22.18 | 0.0370 | 0.0757 | 0.1414 | 0.0480 | 1.29 |

Over the whole mesh at 300 K, with the branches numbered by frequency and the means weighted by heat capacity:

| Branch | Mean THz | Heat capacity (kJ/(m³ K)) | Mean speed (km/s) | Mean width (THz) | Particle conductivity (mW/(m K)) |
| --- | --- | --- | --- | --- | --- |
| 1 | 0.57 | 16.1 | 1.188 | 0.1970 | 11.3 |
| 2 | 0.75 | 17.3 | 0.985 | 0.1497 | 13.2 |
| 3 | 0.89 | 17.3 | 0.780 | 0.1518 | 5.5 |
| 4 | 0.99 | 17.6 | 0.706 | 0.1658 | 5.3 |
| 5 | 1.09 | 17.6 | 0.569 | 0.1937 | 2.0 |
| 6 | 1.16 | 17.6 | 0.518 | 0.2042 | 1.7 |
| 7 | 1.23 | 17.6 | 0.477 | 0.2014 | 1.4 |
| 8 | 1.31 | 17.6 | 0.469 | 0.1824 | 1.5 |
| 9 | 1.38 | 17.6 | 0.459 | 0.2048 | 1.3 |
| 10 | 1.44 | 17.6 | 0.436 | 0.2190 | 1.2 |
| 11 | 1.50 | 17.6 | 0.410 | 0.2217 | 1.0 |
| 12 | 1.56 | 17.6 | 0.373 | 0.2479 | 0.7 |
| 13 | 1.63 | 17.6 | 0.337 | 0.2348 | 0.6 |
| 14 | 1.69 | 17.6 | 0.342 | 0.2420 | 0.6 |
| 15 | 1.74 | 17.6 | 0.334 | 0.2610 | 0.6 |
| 16 | 1.80 | 17.6 | 0.338 | 0.2932 | 0.5 |
| 17 | 1.86 | 17.5 | 0.327 | 0.2707 | 0.4 |
| 18 | 1.93 | 17.5 | 0.308 | 0.2816 | 0.4 |
| 19 | 2.00 | 17.5 | 0.285 | 0.3130 | 0.3 |
| 20 | 2.07 | 17.5 | 0.296 | 0.2771 | 0.4 |
| 21 | 2.13 | 17.5 | 0.289 | 0.2871 | 0.3 |
| 22 | 2.20 | 17.5 | 0.287 | 0.2988 | 0.3 |
| 23 | 2.26 | 17.5 | 0.288 | 0.2844 | 0.3 |
| 24 | 2.32 | 17.5 | 0.254 | 0.2812 | 0.3 |
| 25 | 2.38 | 17.5 | 0.283 | 0.2950 | 0.3 |
| 26 | 2.47 | 17.4 | 0.282 | 0.3131 | 0.3 |
| 27 | 2.55 | 17.4 | 0.256 | 0.3048 | 0.2 |
| 28 | 2.63 | 17.4 | 0.292 | 0.3021 | 0.4 |
| 29 | 2.69 | 17.4 | 0.246 | 0.3327 | 0.2 |
| 30 | 2.74 | 17.4 | 0.215 | 0.3350 | 0.2 |
| 31 | 2.82 | 17.4 | 0.303 | 0.3325 | 0.3 |
| 32 | 2.90 | 17.4 | 0.304 | 0.3412 | 0.3 |
| 33 | 2.97 | 17.3 | 0.292 | 0.3397 | 0.4 |
| 34 | 3.06 | 17.3 | 0.305 | 0.3545 | 0.3 |
| 35 | 3.15 | 17.3 | 0.235 | 0.3449 | 0.2 |
| 36 | 3.22 | 17.3 | 0.211 | 0.3611 | 0.1 |
| 37 | 3.29 | 17.3 | 0.209 | 0.3459 | 0.1 |
| 38 | 3.35 | 17.3 | 0.212 | 0.3470 | 0.2 |
| 39 | 3.43 | 17.2 | 0.217 | 0.3717 | 0.1 |
| 40 | 3.49 | 17.2 | 0.265 | 0.3743 | 0.2 |
| 41 | 3.58 | 17.2 | 0.210 | 0.3794 | 0.1 |
| 42 | 3.65 | 17.2 | 0.251 | 0.3394 | 0.2 |
| 43 | 3.74 | 17.2 | 0.228 | 0.3859 | 0.2 |
| 44 | 3.81 | 17.1 | 0.229 | 0.3842 | 0.2 |
| 45 | 3.90 | 17.1 | 0.238 | 0.3923 | 0.2 |
| 46 | 3.97 | 17.1 | 0.258 | 0.3935 | 0.2 |
| 47 | 4.05 | 17.1 | 0.239 | 0.4048 | 0.2 |
| 48 | 4.14 | 17.0 | 0.223 | 0.3647 | 0.2 |
| 49 | 4.24 | 17.0 | 0.174 | 0.2882 | 0.1 |
| 50 | 4.32 | 17.0 | 0.163 | 0.3057 | 0.1 |
| 51 | 4.38 | 17.0 | 0.230 | 0.3256 | 0.2 |
| 52 | 4.46 | 16.9 | 0.196 | 0.3468 | 0.1 |
| 53 | 4.55 | 16.9 | 0.222 | 0.3462 | 0.2 |
| 54 | 4.65 | 16.9 | 0.173 | 0.2957 | 0.1 |
| 55 | 4.73 | 16.9 | 0.181 | 0.3182 | 0.1 |
| 56 | 4.83 | 16.8 | 0.164 | 0.3122 | 0.1 |
| 57 | 4.98 | 16.8 | 0.292 | 0.3272 | 0.3 |
| 58 | 5.08 | 16.7 | 0.229 | 0.3487 | 0.2 |
| 59 | 5.19 | 16.7 | 0.189 | 0.3648 | 0.1 |
| 60 | 5.31 | 16.6 | 0.271 | 0.3711 | 0.2 |
| 61 | 5.38 | 16.6 | 0.177 | 0.3705 | 0.1 |
| 62 | 5.48 | 16.6 | 0.177 | 0.3707 | 0.1 |
| 63 | 5.58 | 16.5 | 0.152 | 0.3625 | 0.1 |
| 64 | 5.67 | 16.5 | 0.175 | 0.3647 | 0.1 |
| 65 | 5.79 | 16.5 | 0.271 | 0.3695 | 0.2 |
| 66 | 5.95 | 16.4 | 0.165 | 0.3029 | 0.1 |
| 67 | 6.08 | 16.3 | 0.131 | 0.3586 | 0.1 |
| 68 | 6.17 | 16.3 | 0.062 | 0.1777 | 0.0 |
| 69 | 6.27 | 16.3 | 0.116 | 0.2619 | 0.1 |
| 70 | 6.33 | 16.2 | 0.122 | 0.2789 | 0.1 |
| 71 | 6.40 | 16.2 | 0.115 | 0.2528 | 0.1 |
| 72 | 6.46 | 16.2 | 0.134 | 0.2934 | 0.1 |
| 73 | 6.51 | 16.2 | 0.143 | 0.3063 | 0.1 |
| 74 | 6.57 | 16.1 | 0.118 | 0.2968 | 0.0 |
| 75 | 6.63 | 16.1 | 0.135 | 0.2991 | 0.1 |
| 76 | 6.69 | 16.1 | 0.104 | 0.3241 | 0.0 |
| 77 | 6.74 | 16.1 | 0.101 | 0.3102 | 0.0 |
| 78 | 6.85 | 16.0 | 0.136 | 0.3380 | 0.1 |
| 79 | 6.91 | 16.0 | 0.095 | 0.3242 | 0.0 |
| 80 | 7.02 | 15.9 | 0.098 | 0.3555 | 0.0 |
| 81 | 7.09 | 15.9 | 0.086 | 0.3041 | 0.0 |
| 82 | 7.22 | 15.8 | 0.127 | 0.3364 | 0.1 |
| 83 | 7.29 | 15.8 | 0.129 | 0.3212 | 0.1 |
| 84 | 7.35 | 15.8 | 0.092 | 0.2615 | 0.0 |
| 85 | 7.42 | 15.7 | 0.136 | 0.4112 | 0.0 |
| 86 | 7.53 | 15.7 | 0.141 | 0.4572 | 0.0 |
| 87 | 7.68 | 15.6 | 0.073 | 0.2123 | 0.0 |
| 88 | 7.78 | 15.6 | 0.112 | 0.3965 | 0.0 |
| 89 | 7.84 | 15.5 | 0.115 | 0.4014 | 0.0 |
| 90 | 7.92 | 15.5 | 0.137 | 0.2939 | 0.1 |
| 91 | 8.00 | 15.4 | 0.073 | 0.2125 | 0.0 |
| 92 | 8.11 | 15.4 | 0.068 | 0.4194 | 0.0 |
| 93 | 8.18 | 15.4 | 0.121 | 0.3214 | 0.1 |
| 94 | 8.22 | 15.3 | 0.100 | 0.3221 | 0.0 |
| 95 | 8.25 | 15.3 | 0.113 | 0.3115 | 0.0 |
| 96 | 8.32 | 15.3 | 0.142 | 0.3311 | 0.1 |
| 97 | 8.39 | 15.2 | 0.118 | 0.2871 | 0.1 |
| 98 | 8.45 | 15.2 | 0.126 | 0.4198 | 0.0 |
| 99 | 8.69 | 15.1 | 0.111 | 0.3002 | 0.0 |
| 100 | 8.77 | 15.0 | 0.101 | 0.3294 | 0.0 |
| 101 | 8.82 | 15.0 | 0.074 | 0.2940 | 0.0 |
| 102 | 8.89 | 15.0 | 0.102 | 0.3331 | 0.0 |
| 103 | 9.02 | 14.9 | 0.081 | 0.4557 | 0.0 |
| 104 | 9.30 | 14.7 | 0.094 | 0.3192 | 0.0 |
| 105 | 9.37 | 14.7 | 0.079 | 0.2782 | 0.0 |
| 106 | 9.42 | 14.7 | 0.105 | 0.2929 | 0.0 |
| 107 | 9.49 | 14.6 | 0.071 | 0.2975 | 0.0 |
| 108 | 9.53 | 14.6 | 0.049 | 0.3474 | 0.0 |
| 109 | 9.69 | 14.5 | 0.198 | 0.2676 | 0.1 |
| 110 | 9.76 | 14.5 | 0.152 | 0.2391 | 0.1 |
| 111 | 9.98 | 14.4 | 0.063 | 0.2865 | 0.0 |
| 112 | 10.11 | 14.3 | 0.159 | 0.3173 | 0.1 |
| 113 | 10.40 | 14.1 | 0.169 | 0.4124 | 0.1 |
| 114 | 10.55 | 14.0 | 0.153 | 0.3893 | 0.1 |
| 115 | 10.65 | 14.0 | 0.177 | 0.3463 | 0.1 |
| 116 | 10.77 | 13.9 | 0.218 | 0.3075 | 0.2 |
| 117 | 11.01 | 13.7 | 0.177 | 0.4498 | 0.1 |
| 118 | 11.13 | 13.7 | 0.089 | 0.5237 | 0.0 |
| 119 | 11.20 | 13.6 | 0.085 | 0.5338 | 0.0 |
| 120 | 11.39 | 13.5 | 0.128 | 0.4359 | 0.0 |
| 121 | 11.45 | 13.5 | 0.163 | 0.4199 | 0.1 |
| 122 | 11.78 | 13.3 | 0.132 | 0.4972 | 0.0 |
| 123 | 12.06 | 13.1 | 0.052 | 0.3811 | 0.0 |
| 124 | 12.66 | 12.7 | 0.268 | 0.5335 | 0.1 |
| 125 | 12.96 | 12.5 | 0.258 | 0.6557 | 0.1 |
| 126 | 13.45 | 12.2 | 0.350 | 0.7018 | 0.1 |
| 127 | 13.80 | 12.0 | 0.447 | 0.6770 | 0.2 |
| 128 | 13.98 | 11.8 | 0.277 | 0.6885 | 0.1 |
| 129 | 14.37 | 11.6 | 0.401 | 0.4947 | 0.2 |
| 130 | 14.57 | 11.5 | 0.310 | 0.4594 | 0.2 |
| 131 | 14.72 | 11.4 | 0.484 | 0.4794 | 0.4 |
| 132 | 15.06 | 11.1 | 0.478 | 0.5600 | 0.3 |
| 133 | 15.44 | 10.9 | 0.401 | 0.5346 | 0.2 |
| 134 | 15.70 | 10.7 | 0.151 | 0.4656 | 0.0 |
| 135 | 16.18 | 10.4 | 0.150 | 0.4493 | 0.0 |
| 136 | 16.36 | 10.3 | 0.182 | 0.3935 | 0.1 |
| 137 | 16.50 | 10.2 | 0.241 | 0.4287 | 0.1 |
| 138 | 16.62 | 10.1 | 0.197 | 0.4290 | 0.1 |
| 139 | 16.73 | 10.0 | 0.339 | 0.3621 | 0.2 |
| 140 | 16.89 | 9.9 | 0.315 | 0.3451 | 0.2 |
| 141 | 17.04 | 9.8 | 0.331 | 0.3136 | 0.2 |
| 142 | 17.17 | 9.8 | 0.212 | 0.2787 | 0.1 |
| 143 | 17.31 | 9.7 | 0.395 | 0.3645 | 0.3 |
| 144 | 17.63 | 9.5 | 0.309 | 0.5036 | 0.1 |
| 145 | 17.83 | 9.3 | 0.305 | 0.6564 | 0.1 |
| 146 | 18.01 | 9.2 | 0.361 | 0.4640 | 0.2 |
| 147 | 18.15 | 9.1 | 0.264 | 0.4078 | 0.1 |
| 148 | 18.27 | 9.1 | 0.265 | 0.3235 | 0.1 |
| 149 | 18.44 | 9.0 | 0.363 | 0.3354 | 0.3 |
| 150 | 18.63 | 8.8 | 0.250 | 0.4376 | 0.1 |
| 151 | 18.78 | 8.8 | 0.254 | 0.5242 | 0.1 |
| 152 | 18.93 | 8.7 | 0.286 | 0.3141 | 0.2 |
| 153 | 19.04 | 8.6 | 0.198 | 0.2345 | 0.1 |
| 154 | 19.15 | 8.5 | 0.212 | 0.2794 | 0.1 |
| 155 | 19.24 | 8.5 | 0.146 | 0.2891 | 0.0 |
| 156 | 19.37 | 8.4 | 0.224 | 0.3891 | 0.1 |
| 157 | 19.47 | 8.3 | 0.203 | 0.3547 | 0.1 |
| 158 | 19.67 | 8.2 | 0.509 | 0.3688 | 0.4 |
| 159 | 19.99 | 8.0 | 0.223 | 0.3731 | 0.1 |
| 160 | 20.12 | 7.9 | 0.260 | 0.4980 | 0.1 |
| 161 | 20.31 | 7.8 | 0.241 | 0.1984 | 0.1 |
| 162 | 20.49 | 7.7 | 0.397 | 0.1886 | 0.5 |
| 163 | 21.14 | 7.4 | 0.125 | 0.3505 | 0.0 |
| 164 | 21.41 | 7.2 | 0.092 | 0.1657 | 0.0 |
| 165 | 21.57 | 7.1 | 0.243 | 0.1302 | 0.2 |
| 166 | 21.69 | 7.1 | 0.269 | 0.1485 | 0.3 |
| 167 | 21.89 | 6.9 | 0.365 | 0.1301 | 0.6 |
| 168 | 22.14 | 6.8 | 0.194 | 0.1229 | 0.2 |

The heat capacity comes to 2.42 MJ/(m³ K), and the last column to 0.0693 W/(m K). The mean mode moves at 0.24 km/s and has a width of 0.34 THz, against a mean spacing between branches of 22.20/168 = 0.13 THz. Weighted by the particle conductivity, the median speed is 0.85 km/s, the median lifetime 0.97 ps and the median mean free path 0.83 nm.

#### The conductivity

Conductivities are in W/(m K). x, y and z are the Cartesian axes in which the conventional cell's unit vectors are a = (1.000, 0.001, 0.000), b = (−0.246, 0.969, −0.001), c = (−0.064, −0.049, 0.997).

| T (K) | xx | yy | zz | yz | xz | xy | Mean as particles | Mean between branches | Mean in total | Width ÷ frequency, capped at 100%, mean by heat capacity |
| --- | --- | --- | --- | --- | --- | --- | --- | --- | --- | --- |
| 50 | 0.638 | 0.516 | 0.240 | −0.010 | 0.000 | −0.025 | 0.370 | 0.095 | 0.464 | 1.9% |
| 100 | 0.430 | 0.442 | 0.267 | −0.018 | −0.009 | −0.007 | 0.183 | 0.196 | 0.380 | 3.2% |
| 150 | 0.398 | 0.455 | 0.311 | −0.023 | −0.013 | 0.001 | 0.125 | 0.263 | 0.388 | 4.3% |
| 200 | 0.402 | 0.481 | 0.352 | −0.026 | −0.014 | 0.006 | 0.098 | 0.314 | 0.412 | 5.3% |
| 300 | 0.429 | 0.529 | 0.420 | −0.030 | −0.013 | 0.011 | 0.069 | 0.390 | 0.459 | 7.3% |
| 400 | 0.456 | 0.565 | 0.468 | −0.031 | −0.011 | 0.013 | 0.054 | 0.442 | 0.497 | 9.4% |
| 500 | 0.480 | 0.593 | 0.504 | −0.032 | −0.009 | 0.014 | 0.044 | 0.482 | 0.526 | 11.4% |
| 600 | 0.501 | 0.616 | 0.533 | −0.032 | −0.007 | 0.014 | 0.038 | 0.513 | 0.550 | 13.5% |
| 750 | 0.531 | 0.644 | 0.569 | −0.031 | −0.003 | 0.013 | 0.030 | 0.551 | 0.581 | 16.7% |
| 900 | 0.558 | 0.668 | 0.597 | −0.029 | 0.000 | 0.012 | 0.026 | 0.582 | 0.608 | 19.9% |

At 300 K the principal values are 0.407, 0.432 and 0.538, and the terms between branches give 85% of the mean. From 300 to 600 K the mean goes as T to the power 0.26, where particles with a classical heat capacity would give −1. The value at 50 K hangs on few modes, and is the least sure.

With the heat capacity C, the mean conductivity gives the diffusivity κ/C, which sets how fast a change of temperature spreads, and the effusivity √(κC), which sets how much heat a surface takes up.

| T (K) | κ (W/(m K)) | C (MJ/(m³ K)) | Diffusivity (mm²/s) | Effusivity (W √s/(m² K)) |
| --- | --- | --- | --- | --- |
| 100 | 0.380 | 1.28 | 0.298 | 700 |
| 300 | 0.459 | 2.42 | 0.190 | 1050 |
| 600 | 0.550 | 2.80 | 0.197 | 1240 |

#### Which phonons carry it

| Frequency (THz) | Particle conductivity at 300 K (mW/(m K)) |
| --- | --- |
| 0.00 to 1.11 | 36.7 |
| 1.11 to 2.22 | 13.7 |
| 2.22 to 3.33 | 4.0 |
| 3.33 to 4.44 | 2.4 |
| 4.44 to 5.55 | 1.6 |
| 5.55 to 6.66 | 1.0 |
| 6.66 to 7.77 | 0.5 |
| 7.77 to 8.88 | 0.6 |
| 8.88 to 9.99 | 0.4 |
| 9.99 to 11.10 | 0.6 |
| 11.10 to 12.21 | 0.2 |
| 12.21 to 13.32 | 0.2 |
| 13.32 to 14.43 | 0.7 |
| 14.43 to 15.54 | 1.1 |
| 15.54 to 16.65 | 0.3 |
| 16.65 to 17.76 | 1.2 |
| 17.76 to 18.87 | 1.0 |
| 18.87 to 19.98 | 0.9 |
| 19.98 to 21.09 | 0.8 |
| 21.09 to 22.20 | 1.3 |

| Mean free path up to (nm) | Share of the particle conductivity |
| --- | --- |
| 0.060 | 1.1% |
| 0.12 | 7.5% |
| 0.24 | 23.3% |
| 0.48 | 38.3% |
| 0.96 | 54.9% |
| 1.9 | 68.4% |
| 3.9 | 88.5% |

Walls a distance L apart add a rate of about v/L to each mode. This is the mean conductivity with them, taking the terms between branches as unchanged, beside that of an isotopically pure crystal.

| T (K) | Large crystal | L = 10 nm | L = 30 nm | L = 100 nm | L = 1,000 nm | No isotopes |
| --- | --- | --- | --- | --- | --- | --- |
| 100 | 0.380 | 0.324 | 0.353 | 0.370 | 0.379 | 0.380 |
| 300 | 0.459 | 0.451 | 0.456 | 0.458 | 0.459 | 0.460 |
| 600 | 0.550 | 0.548 | 0.549 | 0.550 | 0.550 | 0.551 |

#### Convergence

At 300 K, as means over directions in W/(m K):

| Run | Wave vectors | Range of the constants (Å) | As particles | Between branches | Total |
| --- | --- | --- | --- | --- | --- |
| Main | 56 | 5.05 | 0.069 | 0.390 | 0.459 |
| Coarser mesh | 30 | 5.05 | 0.060 | 0.387 | 0.447 |
| Coarser mesh and shorter range | 30 | 4.15 | 0.062 | 0.387 | 0.449 |

The conductivity of ordering F3-3 by mesh, at 300 K in W/(m K):

| Run | Wave vectors | Of those, on the line through Γ along the cell's longest repeat | Along that repeat | Along a | Along b | Along c | Mean | Largest share of the particle part in one mode and its images |
| --- | --- | --- | --- | --- | --- | --- | --- | --- |
| Main | 56 | 2 | 0.420 | 0.429 | 0.518 | 0.425 | 0.459 | 3% |
| Second run | 84 | 3 | 0.440 | 0.448 | 0.523 | 0.444 | 0.474 | 6% |

The runs' differences give an error bar on the mean at 300 K. Where the finer mesh gives more, what a mesh misses is taken to go as its spacing.

| Source | Arithmetic | Change (W/(m K)) |
| --- | --- | --- |
| Mesh, carried on to an endless one | (0.459 − 0.447)/(∛(56/30) − 1) | 0.052 |
| Range of the constants | 0.449 − 0.447 | 0.002 |

The root of the sum of their squares is 0.052 W/(m K).

A finite mesh misses the longest sound waves, and relaxation times treat collisions that keep the crystal momentum as if they resisted the flow. Both tend to make the value too low, and leaving out four-phonon scattering and defects makes it too high.

### The polymorph's values

| T (K) | Mean over directions (W/(m K)) | Share from coherence between branches | Spread among orderings |
| --- | --- | --- | --- |
| 100 | 0.518 | 33% | 0.068 |
| 200 | 0.464 | 62% | 0.026 |
| 300 | 0.485 | 75% | 0.013 |
| 600 | 0.545 | 88% | 0.0024 |
| 900 | 0.588 | 93% | 0.0096 |

At 300 K the mean is 0.49 ± 0.09 W/(m K). That bar is the mean's alone, and covers the mesh and the range of the third-order constants, but those constants weren't tested against DFT for ordering F3-1 or ordering F3-3. It doesn't cover the harmonic supercell's size, four-phonon scattering, the shift of frequencies with temperature or defects, which may matter more.

At 300 K ordering F3-1 conducts 0.540, 0.512 and 0.433 W/(m K) along its conventional axes a, b and c. Half of its particle part comes from mean free paths under 2.1 nm, and grains of 30 nm would bring the average over the orderings down to 0.473 W/(m K).

The error bar is the weighted mean of the orderings' own, which are 0.099 for ordering F3-1 and 0.052 for ordering F3-3. The main mesh of ordering F3-1 misses the sound waves that run straight along the cell's longest repeat. It gives 0.428 W/(m K) that way at 300 K, against 0.473 on 84 wave vectors, which include them, and the mean goes from 0.491 to 0.508. A mesh that is fine along that line and coarse across it can overstate those waves instead. The bar doesn't cover this, and the anisotropy and the course with temperature in that direction are no surer than these differences. The formula for the coherence counts beating within one layer, chain or molecular unit as flow, even where no force joins that unit to the next. So it can overstate the conductivity across weak bonds, and with it the mean, which the bar doesn't cover. The main mesh of ordering F3-3 misses the sound waves that run straight along the cell's longest repeat. It gives 0.420 W/(m K) that way at 300 K, against 0.440 on 84 wave vectors, which include them, and the mean goes from 0.459 to 0.474. A mesh that is fine along that line and coarse across it can overstate those waves instead. The bar doesn't cover this, and the anisotropy and the course with temperature in that direction are no surer than these differences. With the force constants interpolated between the supercell's own wave vectors, ordering F3-1 has imaginary modes down to 0.23i THz, which are left out of any sum that meets them. At q = (0, 1/2, 0) in the conventional cell's reciprocal axes, interpolation gives 0.23i THz, and a supercell that holds that wave vector gives 0.51 THz. So that mode is an artefact of the interpolation. The potential has no spins, so magnetic order, its heat capacity and its coupling to the lattice are left out. With the force constants interpolated between the supercell's own wave vectors, ordering F3-3 has imaginary modes down to 0.22i THz, which are left out of any sum that meets them. At q = (−1/21, 5/21, 1/7) in the conventional cell's reciprocal axes, interpolation gives 0.22i THz, and a supercell that holds that wave vector gives 0.37 THz. So that mode is an artefact of the interpolation. In ordering F3-1 47% of the rms force at 600 K isn't harmonic, so its values at that temperature and above are rough. For Hg in ordering F3-1 46% of the rms force isn't harmonic at 300 K, so that element's motion is rough from there. In ordering F3-3 46% of the rms force at 600 K isn't harmonic, so its values at that temperature and above are rough. For Hg in ordering F3-3 46% of the rms force isn't harmonic at 300 K, so that element's motion is rough from there. No separate long-range electric term is added to the phonons, so the splitting of longitudinal from transverse optical modes is missing at Γ and rough near it. The values are for a perfect crystal, and assume that the phase survives at each temperature.



These values are the first run's, whose Lorentzian lines overstate the terms between branches. Those of the later run, with no mesh and with damped oscillators, replace them.

Further known sources of error: the Lorentzian lines, which overstate the terms between branches; the form of the fit or interpolation.

## Inelastic neutron scattering of polymorph F3

The phonons here are calculated in the learned interatomic potential that was used for the structure search.

A neutron that creates a phonon loses that phonon's energy, so the scattering at each momentum transfer Q maps the spectrum. For one mode of angular frequency ω and eigenvector e, the strength is |Σ b·exp(−Q·U·Q/2)·(Q·e)/√m|²·(n + 1)·ħ/(2ω). Σ runs over the primitive cell's N atoms, b is the natural element's coherent scattering length in pymatgen's table, U the atom's mean square displacement, m its mass and n the mode's occupation. The dynamical matrix is taken at Q with the atoms' positions in its phases, so e already holds the phase factor through which the atoms interfere. S(Q, E) is the sum of the strengths in an energy bin, averaged over the directions of Q, and divided by N and by the bin's width. Modes under 0.1 THz are left out.

Polymorph F3 is an ensemble of orderings. This covers ordering F3-1 (P1, 56 atoms) and ordering F3-3 (P1, 56 atoms), which stand for 80% and 20% of its weight at 300 K, each for itself and for any uncalculated orderings that are assigned to it.

### Ordering F3-1

The phonons are the learned potential's, from a supercell of 392 atoms. In each of 40 shells of Q, 0.25 1/Å thick, 100 vectors were drawn at random. The table gives S(Q, E) in thousandths of fm² per meV and atom, averaged over ranges of Q in 1/Å. Empty rows are skipped. Below the optical modes the scattering comes from few of the vectors, and is the least sure. Warming fills the low modes, but its thermal factor also weakens every one-phonon line, so the warm spectrum can lie under the cold one at high energies.

| Energy (meV) | 20 K, Q 0 to 2 | 20 K, Q 2 to 4 | 20 K, Q 4 to 6 | 20 K, Q 6 to 8 | 20 K, Q 8 to 10 | 300 K, Q 2 to 10 |
| --- | --- | --- | --- | --- | --- | --- |
| 0.0 to 2.4 | 2.6 | 25.5 | 67.9 | 158.9 | 226.8 | 528.9 |
| 2.4 to 4.8 | 5.6 | 61.3 | 149.6 | 267.2 | 399.1 | 548.0 |
| 4.8 to 7.2 | 6.4 | 76.4 | 178.3 | 315.6 | 443.6 | 464.8 |
| 7.2 to 9.5 | 5.0 | 61.5 | 149.2 | 260.7 | 362.0 | 291.6 |
| 9.5 to 11.9 | 3.4 | 42.8 | 107.6 | 178.7 | 247.1 | 165.1 |
| 11.9 to 14.3 | 3.3 | 38.3 | 95.5 | 159.3 | 216.5 | 121.9 |
| 14.3 to 16.7 | 2.8 | 30.9 | 76.3 | 127.4 | 174.6 | 85.5 |
| 16.7 to 19.1 | 2.4 | 28.5 | 69.5 | 116.9 | 155.6 | 69.2 |
| 19.1 to 21.5 | 2.3 | 22.1 | 53.8 | 91.6 | 124.4 | 50.9 |
| 21.5 to 23.9 | 1.7 | 16.8 | 44.0 | 71.7 | 101.7 | 40.3 |
| 23.9 to 26.2 | 1.5 | 14.4 | 35.5 | 59.9 | 82.9 | 28.3 |
| 26.2 to 28.6 | 2.9 | 23.1 | 57.2 | 97.3 | 131.4 | 42.6 |
| 28.6 to 31.0 | 2.4 | 16.8 | 41.9 | 72.9 | 99.0 | 30.2 |
| 31.0 to 33.4 | 3.0 | 15.4 | 39.3 | 70.4 | 96.2 | 27.4 |
| 33.4 to 35.8 | 3.0 | 13.8 | 34.9 | 63.9 | 88.0 | 25.8 |
| 35.8 to 38.2 | 1.5 | 8.1 | 20.0 | 37.7 | 52.4 | 15.1 |
| 38.2 to 40.6 | 2.4 | 10.0 | 25.7 | 47.2 | 64.2 | 17.7 |
| 40.6 to 43.0 | 1.5 | 6.3 | 16.8 | 29.8 | 42.5 | 11.3 |
| 43.0 to 45.3 | 1.1 | 6.3 | 15.6 | 29.3 | 40.8 | 11.7 |
| 45.3 to 47.7 | 1.3 | 6.9 | 18.3 | 33.0 | 46.5 | 13.5 |
| 47.7 to 50.1 | 0.3 | 1.3 | 3.7 | 6.5 | 8.7 | 2.3 |
| 50.1 to 52.5 | 0.2 | 1.3 | 3.8 | 6.5 | 9.2 | 3.0 |
| 52.5 to 54.9 | 0.1 | 1.5 | 3.7 | 6.9 | 9.4 | 3.0 |
| 54.9 to 57.3 | 0.2 | 2.1 | 5.1 | 9.3 | 13.4 | 4.1 |
| 57.3 to 59.7 | 0.4 | 3.8 | 9.7 | 16.3 | 23.8 | 7.0 |
| 59.7 to 62.0 | 0.3 | 2.7 | 7.1 | 11.9 | 17.2 | 5.1 |
| 62.0 to 64.4 | 0.4 | 3.1 | 8.2 | 13.2 | 19.9 | 5.5 |
| 64.4 to 66.8 | 0.2 | 1.2 | 3.0 | 5.3 | 8.0 | 2.3 |
| 66.8 to 69.2 | 0.4 | 3.4 | 8.3 | 14.8 | 22.2 | 5.9 |
| 69.2 to 71.6 | 0.6 | 3.5 | 9.3 | 15.9 | 24.0 | 6.1 |
| 71.6 to 74.0 | 0.6 | 3.5 | 8.9 | 14.6 | 23.6 | 5.7 |
| 74.0 to 76.4 | 0.7 | 3.5 | 8.5 | 14.4 | 21.4 | 5.5 |
| 76.4 to 78.7 | 0.7 | 2.9 | 7.5 | 12.6 | 19.7 | 4.8 |
| 78.7 to 81.1 | 1.1 | 4.0 | 10.5 | 18.5 | 27.7 | 6.9 |
| 81.1 to 83.5 | 1.0 | 3.6 | 9.5 | 16.9 | 25.0 | 5.7 |
| 83.5 to 85.9 | 0.5 | 2.1 | 5.2 | 9.2 | 14.3 | 3.3 |
| 85.9 to 88.3 | 0.1 | 0.8 | 1.9 | 3.2 | 4.6 | 1.0 |
| 88.3 to 90.7 | 0.4 | 1.9 | 4.6 | 7.5 | 11.7 | 2.5 |
| 90.7 to 93.1 | 0.3 | 1.2 | 2.9 | 5.1 | 8.0 | 1.8 |

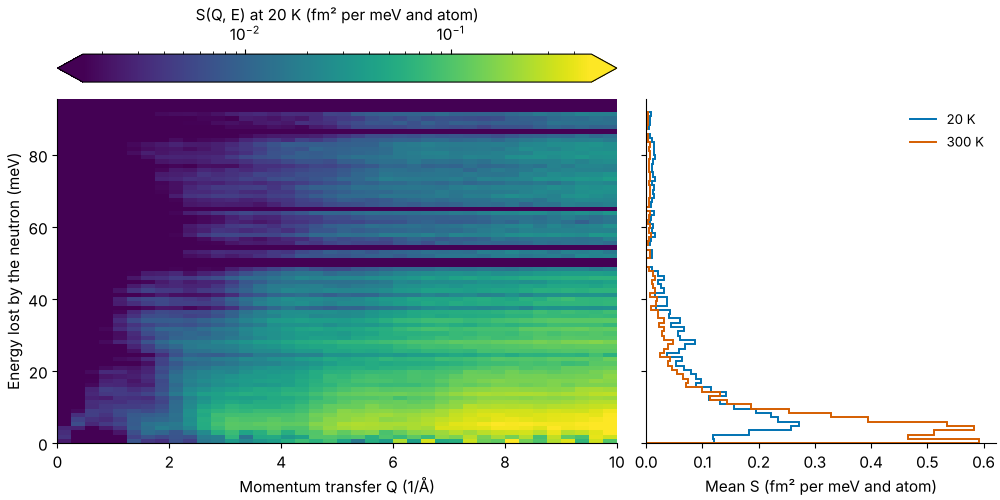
The coherent one-phonon scattering by a powder of ordering F3-1 at 20 K (left, on a logarithmic scale), and its mean over Q from 2 to 10 1/Å at two temperatures (right). The speckle comes from sampling 100 vectors in each shell of Q.

These are the peaks of the mean spectrum at 20 K. A peak is a bin, 1.19 meV wide, that stands over three combined standard errors above the dip between it and any higher one. The search starts after the first bin that lies wholly above 0.1 THz, and at most the ten highest are listed.

| Energy (meV) | THz | S (fm² per meV and atom) | Standard error of S over ten batches of directions |
| --- | --- | --- | --- |
| 5.4 | 1.30 | 0.2724 | ±0.0045 |
| 13.7 | 3.32 | 0.1425 | ±0.0017 |
| 17.3 | 4.18 | 0.0966 | ±0.0015 |
| 23.3 | 5.63 | 0.0639 | ±0.0014 |
| 28.0 | 6.78 | 0.0861 | ±0.0010 |
| 31.6 | 7.64 | 0.0664 | ±0.0005 |
| 34.0 | 8.22 | 0.0604 | ±0.0010 |
| 36.4 | 8.80 | 0.0424 | ±0.0004 |
| 40.0 | 9.66 | 0.0371 | ±0.0005 |
| 42.4 | 10.24 | 0.0320 | ±0.0006 |

### Ordering F3-3

The phonons are the learned potential's, from a supercell of 392 atoms. In each of 40 shells of Q, 0.25 1/Å thick, 100 vectors were drawn at random. The table gives S(Q, E) in thousandths of fm² per meV and atom, averaged over ranges of Q in 1/Å. Empty rows are skipped. Below the optical modes the scattering comes from few of the vectors, and is the least sure. Warming fills the low modes, but its thermal factor also weakens every one-phonon line, so the warm spectrum can lie under the cold one at high energies.

| Energy (meV) | 20 K, Q 0 to 2 | 20 K, Q 2 to 4 | 20 K, Q 4 to 6 | 20 K, Q 6 to 8 | 20 K, Q 8 to 10 | 300 K, Q 2 to 10 |
| --- | --- | --- | --- | --- | --- | --- |
| 0.0 to 2.4 | 4.0 | 35.8 | 119.8 | 230.7 | 298.1 | 737.2 |
| 2.4 to 4.8 | 6.0 | 66.5 | 160.3 | 291.9 | 400.5 | 562.5 |
| 4.8 to 7.2 | 6.6 | 78.1 | 191.1 | 334.6 | 473.3 | 448.0 |
| 7.2 to 9.5 | 5.0 | 62.7 | 150.8 | 259.5 | 359.9 | 260.0 |
| 9.5 to 11.9 | 3.8 | 44.3 | 109.4 | 184.4 | 253.9 | 152.2 |
| 11.9 to 14.3 | 3.2 | 36.5 | 89.6 | 150.1 | 203.8 | 104.4 |
| 14.3 to 16.7 | 2.9 | 32.3 | 77.7 | 130.8 | 176.5 | 80.7 |
| 16.7 to 19.1 | 2.1 | 25.5 | 63.9 | 108.1 | 144.1 | 57.3 |
| 19.1 to 21.5 | 2.0 | 19.2 | 45.7 | 77.4 | 106.4 | 40.0 |
| 21.5 to 23.9 | 1.8 | 18.0 | 45.3 | 75.1 | 108.0 | 38.1 |
| 23.9 to 26.3 | 1.8 | 16.7 | 41.4 | 69.1 | 94.0 | 29.6 |
| 26.3 to 28.6 | 3.1 | 24.0 | 60.0 | 101.7 | 137.3 | 41.1 |
| 28.6 to 31.0 | 2.5 | 15.7 | 39.8 | 67.2 | 93.2 | 25.2 |
| 31.0 to 33.4 | 2.3 | 12.7 | 31.1 | 54.0 | 75.9 | 19.8 |
| 33.4 to 35.8 | 3.2 | 14.4 | 36.3 | 66.6 | 89.9 | 24.4 |
| 35.8 to 38.2 | 1.6 | 8.6 | 21.1 | 39.4 | 53.9 | 14.2 |
| 38.2 to 40.6 | 2.7 | 11.9 | 30.3 | 55.2 | 73.9 | 18.7 |
| 40.6 to 43.0 | 0.9 | 4.1 | 10.9 | 19.6 | 27.2 | 6.6 |
| 43.0 to 45.4 | 1.1 | 5.7 | 14.7 | 26.9 | 37.8 | 9.9 |
| 45.4 to 47.7 | 1.2 | 6.5 | 17.4 | 31.9 | 44.3 | 12.0 |
| 47.7 to 50.1 | 0.6 | 2.9 | 7.5 | 12.6 | 17.7 | 4.4 |
| 50.1 to 52.5 | 0.1 | 0.9 | 2.8 | 4.8 | 7.2 | 2.0 |
| 52.5 to 54.9 | 0.2 | 1.8 | 4.6 | 8.4 | 11.2 | 3.3 |
| 54.9 to 57.3 | 0.3 | 2.3 | 5.7 | 10.1 | 14.3 | 4.0 |
| 57.3 to 59.7 | 0.3 | 2.7 | 7.3 | 12.0 | 17.9 | 4.8 |
| 59.7 to 62.1 | 0.4 | 3.4 | 8.6 | 14.5 | 21.1 | 5.6 |
| 62.1 to 64.5 | 0.3 | 1.8 | 4.9 | 8.0 | 11.4 | 3.1 |
| 64.5 to 66.8 | 0.2 | 1.7 | 4.0 | 6.9 | 10.2 | 2.5 |
| 66.8 to 69.2 | 0.7 | 4.9 | 11.8 | 20.7 | 31.4 | 7.6 |
| 69.2 to 71.6 | 0.5 | 4.1 | 10.5 | 17.7 | 26.4 | 6.2 |
| 71.6 to 74.0 | 0.5 | 2.5 | 6.0 | 10.5 | 16.5 | 3.8 |
| 74.0 to 76.4 | 0.7 | 3.6 | 9.1 | 14.5 | 22.2 | 5.3 |
| 76.4 to 78.8 | 0.8 | 3.5 | 9.4 | 15.6 | 23.2 | 5.4 |
| 78.8 to 81.2 | 1.2 | 4.2 | 11.2 | 19.4 | 29.3 | 6.5 |
| 81.2 to 83.6 | 0.7 | 2.1 | 5.7 | 10.6 | 15.3 | 3.5 |
| 83.6 to 85.9 | 0.3 | 1.7 | 4.1 | 7.2 | 11.3 | 2.4 |
| 85.9 to 88.3 | 0.2 | 0.8 | 2.0 | 3.4 | 5.5 | 1.2 |
| 88.3 to 90.7 | 0.5 | 2.9 | 6.7 | 11.9 | 18.0 | 3.7 |
| 90.7 to 93.1 | 0.2 | 1.0 | 2.6 | 4.1 | 6.8 | 1.3 |

These are the peaks of the mean spectrum at 20 K. A peak is a bin, 1.19 meV wide, that stands over three combined standard errors above the dip between it and any higher one. The search starts after the first bin that lies wholly above 0.1 THz, and at most the ten highest are listed.

| Energy (meV) | THz | S (fm² per meV and atom) | Standard error of S over ten batches of directions |
| --- | --- | --- | --- |
| 5.4 | 1.30 | 0.2758 | ±0.0036 |
| 13.7 | 3.32 | 0.1295 | ±0.0014 |
| 22.1 | 5.34 | 0.0643 | ±0.0009 |
| 26.9 | 6.49 | 0.0868 | ±0.0008 |
| 30.4 | 7.36 | 0.0640 | ±0.0009 |
| 34.0 | 8.23 | 0.0759 | ±0.0009 |
| 36.4 | 8.80 | 0.0486 | ±0.0005 |
| 38.8 | 9.38 | 0.0544 | ±0.0005 |
| 43.6 | 10.53 | 0.0251 | ±0.0005 |
| 46.0 | 11.11 | 0.0288 | ±0.0005 |

### Limits

As a test, six supercells were drawn from the harmonic phonons' own distribution of displacements, with zero-point motion. This is the rms force that the harmonic constants miss in them, as a share of the whole, at the first of 100, 300 and 600 K where it passes 40%. A large share need not shift an element's mean frequency much.

| T (K) | All atoms of ordering F3-1 | F | Ge | Ru | Hg | Pb |
| --- | --- | --- | --- | --- | --- | --- |
| 300 | 33% | 34% | 29% | 28% | 46% | 36% |
| 600 | 47% | 51% | 35% | 43% | 52% | 44% |

| T (K) | All atoms of ordering F3-3 | F | Ge | Ru | Hg | Pb |
| --- | --- | --- | --- | --- | --- | --- |
| 300 | 34% | 37% | 30% | 24% | 46% | 39% |
| 600 | 46% | 48% | 39% | 35% | 62% | 51% |

The bars cover the sampling alone. Incoherent scattering, absorption, scattering by several phonons and the modes' widths are left out, as is which Q and E an instrument can reach. With the force constants interpolated between the supercell's own wave vectors, ordering F3-1 has imaginary modes down to 0.23i THz, which are left out of any sum that meets them. At q = (0, 1/2, 0) in the conventional cell's reciprocal axes, interpolation gives 0.23i THz, and a supercell that holds that wave vector gives 0.51 THz. So that mode is an artefact of the interpolation. With the force constants interpolated between the supercell's own wave vectors, ordering F3-3 has imaginary modes down to 0.22i THz, which are left out of any sum that meets them. At q = (−1/21, 5/21, 1/7) in the conventional cell's reciprocal axes, interpolation gives 0.22i THz, and a supercell that holds that wave vector gives 0.37 THz. So that mode is an artefact of the interpolation. In ordering F3-1 47% of the rms force at 600 K isn't harmonic, so its values at that temperature and above are rough. For Hg in ordering F3-1 46% of the rms force isn't harmonic at 300 K, so that element's motion is rough from there. In ordering F3-3 46% of the rms force at 600 K isn't harmonic, so its values at that temperature and above are rough. For Hg in ordering F3-3 46% of the rms force isn't harmonic at 300 K, so that element's motion is rough from there. No separate long-range electric term is added to the phonons, so the splitting of longitudinal from transverse optical modes is missing at Γ and rough near it. Neutrons are strongly absorbed by natural Hg, and that absorption is left out. The potential has no spins, and magnetic scattering is left out.

Further known sources of error: the form of the fit or interpolation.

## Local structure and the atoms' vibrations of polymorph F3

The phonons here are calculated in the learned interatomic potential that was used for the structure search.

Total scattering and X-ray absorption fine structure see distances between atoms, blurred by vibration. Neighbours tend to move together, so the blur is less than their separate motions would give. For two atoms joined by the unit vector d, the mean square relative displacement is σ² = d·U₁·d + d·U₂·d − 2⟨(d·u₁)(d·u₂)⟩, where U is an atom's own mean square displacement and the last term is summed over all the phonons with their phases.

Polymorph F3 is an ensemble of orderings. This covers ordering F3-1 (P1, 56 atoms) and ordering F3-3 (P1, 56 atoms), which stand for 80% and 20% of its weight at 300 K, each for itself and for any uncalculated orderings that are assigned to it.

### Ordering F3-1

The phonons are the learned potential's, from a supercell of 392 atoms and a mesh of 12×6×4 wave vectors. Distances are those of its static structure, with no thermal expansion.

#### Near contacts

Each row is a set of contacts that symmetry makes equal, in the first shell of its two elements. Two elements are listed if their shortest distance is within 1.25 times the larger of their nearest-neighbour distances. A shell ends at the widest gap in their distances that begins within 1.35 times the shortest. σ² is in Å². The last column is the share of the two atoms' separate motion at 300 K that their moving together removes.

| Pair | Length (Å) | In the primitive cell | σ² at 20 K | σ² at 100 K | σ² at 200 K | σ² at 300 K | σ² at 450 K | σ² at 600 K | Correlation |
| --- | --- | --- | --- | --- | --- | --- | --- | --- | --- |
| Ge–F | 1.715 | 1 | 0.0016 | 0.0016 | 0.0016 | 0.0017 | 0.0020 | 0.0023 | 94% |
| Ge–F | 1.744 | 1 | 0.0018 | 0.0018 | 0.0019 | 0.0020 | 0.0024 | 0.0029 | 92% |
| Ge–F | 1.754 | 1 | 0.0018 | 0.0018 | 0.0019 | 0.0021 | 0.0025 | 0.0031 | 94% |
| Ge–F | 1.780 | 1 | 0.0020 | 0.0020 | 0.0021 | 0.0024 | 0.0030 | 0.0037 | 94% |
| Ge–F | 1.780 | 1 | 0.0020 | 0.0020 | 0.0021 | 0.0023 | 0.0029 | 0.0035 | 93% |
| Ge–F | 1.784 | 1 | 0.0020 | 0.0020 | 0.0021 | 0.0024 | 0.0030 | 0.0037 | 91% |
| Ge–F | 1.785 | 1 | 0.0020 | 0.0021 | 0.0023 | 0.0026 | 0.0033 | 0.0041 | 89% |
| Ge–F | 1.786 | 1 | 0.0020 | 0.0020 | 0.0022 | 0.0024 | 0.0030 | 0.0037 | 89% |
| Ge–F | 1.791 | 1 | 0.0021 | 0.0021 | 0.0022 | 0.0025 | 0.0032 | 0.0039 | 91% |
| Ge–F | 1.793 | 1 | 0.0020 | 0.0021 | 0.0022 | 0.0025 | 0.0031 | 0.0039 | 94% |
| Ge–F | 1.797 | 1 | 0.0021 | 0.0021 | 0.0022 | 0.0025 | 0.0031 | 0.0039 | 90% |
| Ge–F | 1.799 | 1 | 0.0021 | 0.0021 | 0.0023 | 0.0026 | 0.0032 | 0.0040 | 90% |
| Ge–F | 1.806 | 1 | 0.0022 | 0.0022 | 0.0024 | 0.0028 | 0.0035 | 0.0043 | 89% |
| Ge–F | 1.808 | 1 | 0.0022 | 0.0023 | 0.0025 | 0.0029 | 0.0037 | 0.0046 | 92% |
| Ge–F | 1.819 | 1 | 0.0022 | 0.0022 | 0.0025 | 0.0029 | 0.0037 | 0.0046 | 88% |
| Ge–F | 1.830 | 1 | 0.0023 | 0.0023 | 0.0026 | 0.0031 | 0.0040 | 0.0050 | 88% |
| Ge–F | 1.846 | 1 | 0.0024 | 0.0025 | 0.0028 | 0.0034 | 0.0044 | 0.0055 | 86% |
| Ge–F | 1.849 | 1 | 0.0024 | 0.0024 | 0.0027 | 0.0032 | 0.0042 | 0.0053 | 90% |
| Ru–F | 1.806 | 1 | 0.0015 | 0.0015 | 0.0015 | 0.0016 | 0.0019 | 0.0022 | 95% |
| Ru–F | 1.806 | 1 | 0.0015 | 0.0015 | 0.0015 | 0.0016 | 0.0018 | 0.0021 | 93% |
| Ru–F | 1.820 | 1 | 0.0015 | 0.0015 | 0.0015 | 0.0016 | 0.0019 | 0.0022 | 97% |
| Ru–F | 1.828 | 1 | 0.0015 | 0.0016 | 0.0016 | 0.0017 | 0.0020 | 0.0024 | 96% |
| Ru–F | 1.837 | 1 | 0.0016 | 0.0016 | 0.0016 | 0.0017 | 0.0020 | 0.0024 | 97% |
| Ru–F | 1.846 | 1 | 0.0017 | 0.0017 | 0.0018 | 0.0019 | 0.0023 | 0.0028 | 93% |
| Ru–F | 1.847 | 1 | 0.0016 | 0.0017 | 0.0017 | 0.0019 | 0.0022 | 0.0027 | 95% |
| Ru–F | 1.862 | 1 | 0.0017 | 0.0017 | 0.0018 | 0.0020 | 0.0024 | 0.0029 | 93% |
| Ru–F | 1.878 | 1 | 0.0018 | 0.0018 | 0.0019 | 0.0021 | 0.0025 | 0.0031 | 95% |
| Ru–F | 1.878 | 1 | 0.0018 | 0.0018 | 0.0019 | 0.0021 | 0.0026 | 0.0032 | 92% |
| Ru–F | 1.878 | 1 | 0.0018 | 0.0018 | 0.0019 | 0.0021 | 0.0026 | 0.0032 | 92% |
| Ru–F | 1.883 | 1 | 0.0018 | 0.0018 | 0.0019 | 0.0021 | 0.0026 | 0.0031 | 95% |
| Ru–F | 1.885 | 1 | 0.0018 | 0.0018 | 0.0019 | 0.0021 | 0.0026 | 0.0032 | 93% |
| Ru–F | 1.896 | 1 | 0.0019 | 0.0019 | 0.0020 | 0.0023 | 0.0028 | 0.0035 | 90% |
| Ru–F | 1.907 | 1 | 0.0019 | 0.0019 | 0.0020 | 0.0023 | 0.0028 | 0.0035 | 90% |
| Ru–F | 1.952 | 1 | 0.0020 | 0.0020 | 0.0022 | 0.0025 | 0.0032 | 0.0039 | 92% |
| Ru–F | 1.991 | 1 | 0.0021 | 0.0022 | 0.0025 | 0.0029 | 0.0037 | 0.0047 | 88% |
| Ru–F | 2.004 | 1 | 0.0021 | 0.0022 | 0.0025 | 0.0030 | 0.0038 | 0.0048 | 90% |
| Hg–F | 2.214 | 1 | 0.0029 | 0.0034 | 0.0046 | 0.0061 | 0.0086 | 0.0112 | 79% |
| Hg–F | 2.242 | 1 | 0.0030 | 0.0036 | 0.0050 | 0.0067 | 0.0094 | 0.0123 | 76% |
| Hg–F | 2.270 | 1 | 0.0031 | 0.0040 | 0.0058 | 0.0079 | 0.0113 | 0.0148 | 74% |
| Hg–F | 2.279 | 1 | 0.0029 | 0.0040 | 0.0061 | 0.0083 | 0.0120 | 0.0157 | 66% |
| Hg–F | 2.292 | 1 | 0.0035 | 0.0045 | 0.0067 | 0.0092 | 0.0133 | 0.0174 | 75% |
| Hg–F | 2.321 | 1 | 0.0035 | 0.0048 | 0.0073 | 0.0101 | 0.0146 | 0.0192 | 65% |
| Hg–F | 2.335 | 1 | 0.0042 | 0.0056 | 0.0086 | 0.0120 | 0.0174 | 0.0229 | 68% |
| Hg–F | 2.363 | 1 | 0.0035 | 0.0053 | 0.0085 | 0.0119 | 0.0173 | 0.0228 | 67% |
| Hg–F | 2.366 | 1 | 0.0035 | 0.0054 | 0.0087 | 0.0123 | 0.0179 | 0.0236 | 68% |
| Hg–F | 2.379 | 1 | 0.0039 | 0.0057 | 0.0091 | 0.0128 | 0.0186 | 0.0245 | 62% |
| Hg–F | 2.406 | 1 | 0.0042 | 0.0063 | 0.0103 | 0.0146 | 0.0214 | 0.0282 | 60% |
| Hg–F | 2.411 | 1 | 0.0038 | 0.0053 | 0.0082 | 0.0115 | 0.0166 | 0.0218 | 65% |
| Hg–F | 2.430 | 1 | 0.0038 | 0.0065 | 0.0109 | 0.0156 | 0.0229 | 0.0302 | 53% |
| Hg–F | 2.517 | 1 | 0.0041 | 0.0077 | 0.0134 | 0.0194 | 0.0286 | 0.0378 | 37% |
| Pb–F | 1.925 | 1 | 0.0015 | 0.0015 | 0.0016 | 0.0017 | 0.0021 | 0.0025 | 94% |
| Pb–F | 1.926 | 1 | 0.0015 | 0.0015 | 0.0016 | 0.0017 | 0.0021 | 0.0025 | 95% |
| Pb–F | 1.937 | 1 | 0.0016 | 0.0016 | 0.0016 | 0.0018 | 0.0021 | 0.0025 | 95% |
| Pb–F | 1.943 | 1 | 0.0016 | 0.0016 | 0.0016 | 0.0018 | 0.0022 | 0.0026 | 93% |
| Pb–F | 1.981 | 1 | 0.0018 | 0.0018 | 0.0019 | 0.0022 | 0.0027 | 0.0034 | 93% |
| Pb–F | 1.982 | 1 | 0.0019 | 0.0019 | 0.0022 | 0.0025 | 0.0032 | 0.0040 | 91% |
| Pb–F | 2.050 | 1 | 0.0021 | 0.0022 | 0.0024 | 0.0029 | 0.0038 | 0.0047 | 87% |
| Pb–F | 2.059 | 1 | 0.0021 | 0.0022 | 0.0024 | 0.0029 | 0.0037 | 0.0047 | 89% |
| Pb–F | 2.095 | 1 | 0.0022 | 0.0023 | 0.0027 | 0.0033 | 0.0043 | 0.0055 | 87% |
| Pb–F | 2.119 | 1 | 0.0024 | 0.0026 | 0.0031 | 0.0039 | 0.0053 | 0.0068 | 82% |
| Pb–F | 2.144 | 1 | 0.0024 | 0.0026 | 0.0032 | 0.0041 | 0.0055 | 0.0071 | 84% |
| Pb–F | 2.144 | 1 | 0.0025 | 0.0027 | 0.0034 | 0.0044 | 0.0060 | 0.0077 | 82% |
| Pb–F | 2.178 | 1 | 0.0026 | 0.0029 | 0.0038 | 0.0050 | 0.0069 | 0.0089 | 79% |
| Pb–F | 2.193 | 1 | 0.0026 | 0.0030 | 0.0039 | 0.0051 | 0.0071 | 0.0091 | 76% |
| Pb–F | 2.210 | 1 | 0.0029 | 0.0032 | 0.0042 | 0.0055 | 0.0076 | 0.0099 | 78% |
| Pb–F | 2.261 | 1 | 0.0030 | 0.0039 | 0.0057 | 0.0077 | 0.0110 | 0.0144 | 71% |
| Pb–F | 2.280 | 1 | 0.0031 | 0.0038 | 0.0053 | 0.0072 | 0.0102 | 0.0134 | 73% |
| Pb–F | 2.298 | 1 | 0.0035 | 0.0044 | 0.0065 | 0.0090 | 0.0129 | 0.0169 | 64% |
| Pb–F | 2.309 | 1 | 0.0035 | 0.0047 | 0.0071 | 0.0099 | 0.0143 | 0.0188 | 60% |
| Pb–F | 2.337 | 1 | 0.0028 | 0.0036 | 0.0053 | 0.0073 | 0.0103 | 0.0135 | 80% |
| Pb–F | 2.366 | 1 | 0.0037 | 0.0044 | 0.0063 | 0.0087 | 0.0124 | 0.0162 | 80% |
| Pb–F | 2.391 | 1 | 0.0049 | 0.0071 | 0.0115 | 0.0164 | 0.0241 | 0.0318 | 47% |
| Pb–F | 2.411 | 1 | 0.0045 | 0.0075 | 0.0127 | 0.0183 | 0.0268 | 0.0355 | 46% |
| Pb–F | 2.448 | 1 | 0.0033 | 0.0051 | 0.0082 | 0.0116 | 0.0168 | 0.0222 | 60% |
| Pb–F | 2.545 | 1 | 0.0047 | 0.0085 | 0.0147 | 0.0213 | 0.0313 | 0.0415 | 56% |
| Pb–F | 2.573 | 1 | 0.0047 | 0.0072 | 0.0120 | 0.0171 | 0.0251 | 0.0332 | 53% |

Where a shell is narrow, a measurement sees its thermal σ² and the static variance of its lengths added together. By kind, and split at any gap of over 0.2 Å, these are:

| Pair | Contacts in the primitive cell | Mean length (Å) | Static variance (Å²) | Thermal σ² at 20 K (Å²) | At 300 K | Range of lengths (Å) | Range of σ² at 300 K |
| --- | --- | --- | --- | --- | --- | --- | --- |
| Ge–F | 18 | 1.793 | 0.0011 | 0.0020 | 0.0026 | 1.715 to 1.849 | 0.0017 to 0.0034 |
| Ru–F | 18 | 1.878 | 0.0031 | 0.0018 | 0.0021 | 1.806 to 2.004 | 0.0016 to 0.0030 |
| Hg–F | 14 | 2.345 | 0.0063 | 0.0036 | 0.0113 | 2.214 to 2.517 | 0.0061 to 0.0194 |
| Pb–F | 26 | 2.196 | 0.0356 | 0.0028 | 0.0070 | 1.925 to 2.573 | 0.0017 to 0.0213 |

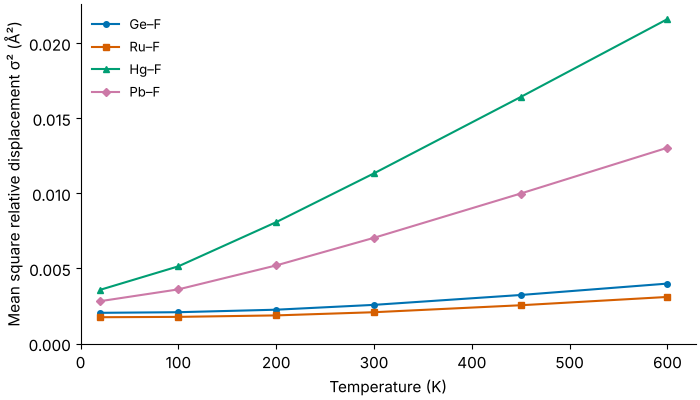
The mean σ² of each kind of near contact in ordering F3-1. A stiff bond has a small value that rises slowly.

#### Pair distribution

Every pair within 13.5 Å adds a Gaussian of variance σ² at its distance. With ρᵢⱼ(r) the pairs of two elements per Å and per atom, each counted from both of its atoms, ρ the atoms per Å³ and w an element's weight, G(r) = Σ wᵢ·wⱼ·ρᵢⱼ(r)/(⟨w⟩²·r) − 4πr·ρ. Here ρ = 1/13.874. For X-rays w is taken as the atomic number, and for neutrons it is the natural element's scattering length in pymatgen's table. At 300 K, in 1/Å²:

| r (Å) | X-rays | neutrons |
| --- | --- | --- |
| 1.20 | −1.09 | −1.09 |
| 1.30 | −1.18 | −1.18 |
| 1.40 | −1.27 | −1.27 |
| 1.50 | −1.36 | −1.36 |
| 1.60 | −1.44 | −1.44 |
| 1.70 | −0.94 | −0.62 |
| 1.80 | 1.44 | 2.35 |
| 1.90 | 1.38 | 1.17 |
| 2.00 | −0.05 | −0.46 |
| 2.10 | −0.25 | −0.68 |
| 2.20 | 0.19 | −0.24 |
| 2.30 | 0.29 | 0.07 |
| 2.40 | −0.12 | 0.46 |
| 2.50 | −0.52 | 1.45 |
| 2.60 | −0.82 | 1.96 |
| 2.70 | −1.23 | 1.28 |
| 2.80 | −1.64 | 0.24 |
| 2.90 | −1.92 | −0.48 |
| 3.00 | −2.08 | −0.94 |
| 3.10 | −2.18 | −1.28 |
| 3.20 | −2.09 | −1.44 |
| 3.30 | −1.56 | −1.34 |
| 3.40 | −1.53 | −1.29 |
| 3.50 | −1.60 | −1.08 |
| 3.60 | −0.96 | −0.59 |
| 3.70 | 0.24 | −0.08 |
| 3.80 | 1.25 | 0.12 |
| 3.90 | 2.08 | 0.27 |
| 4.00 | 3.18 | 0.43 |
| 4.10 | 4.12 | 0.65 |
| 4.20 | 3.09 | 0.62 |
| 4.30 | 1.00 | 0.48 |
| 4.40 | 0.01 | 0.44 |
| 4.50 | −0.37 | 0.45 |
| 4.60 | −0.38 | 0.49 |
| 4.70 | −0.25 | 0.45 |
| 4.80 | −0.33 | 0.31 |
| 4.90 | −0.81 | 0.08 |
| 5.00 | −1.13 | −0.06 |
| 5.10 | −0.40 | 0.14 |
| 5.20 | 1.10 | 0.58 |
| 5.30 | 1.98 | 0.83 |
| 5.40 | 1.69 | 0.72 |
| 5.50 | 0.97 | 0.40 |
| 5.60 | 0.33 | 0.00 |
| 5.70 | 0.05 | −0.27 |
| 5.80 | 0.01 | −0.38 |
| 5.90 | −0.26 | −0.50 |
| 6.00 | −0.64 | −0.63 |
| 6.10 | −0.83 | −0.67 |
| 6.20 | −0.72 | −0.55 |
| 6.30 | −0.44 | −0.32 |
| 6.40 | −0.31 | −0.13 |
| 6.50 | −0.44 | −0.07 |
| 6.60 | −0.68 | −0.09 |
| 6.70 | −0.84 | −0.10 |
| 6.80 | −0.74 | −0.03 |
| 6.90 | −0.33 | 0.12 |
| 7.00 | 0.26 | 0.28 |
| 7.10 | 0.72 | 0.36 |
| 7.20 | 0.62 | 0.25 |
| 7.30 | −0.13 | −0.03 |
| 7.40 | −0.91 | −0.32 |
| 7.50 | −1.08 | −0.43 |
| 7.60 | −0.74 | −0.33 |
| 7.70 | −0.28 | −0.12 |
| 7.80 | 0.11 | 0.09 |
| 7.90 | 0.26 | 0.17 |
| 8.00 | 0.19 | 0.12 |

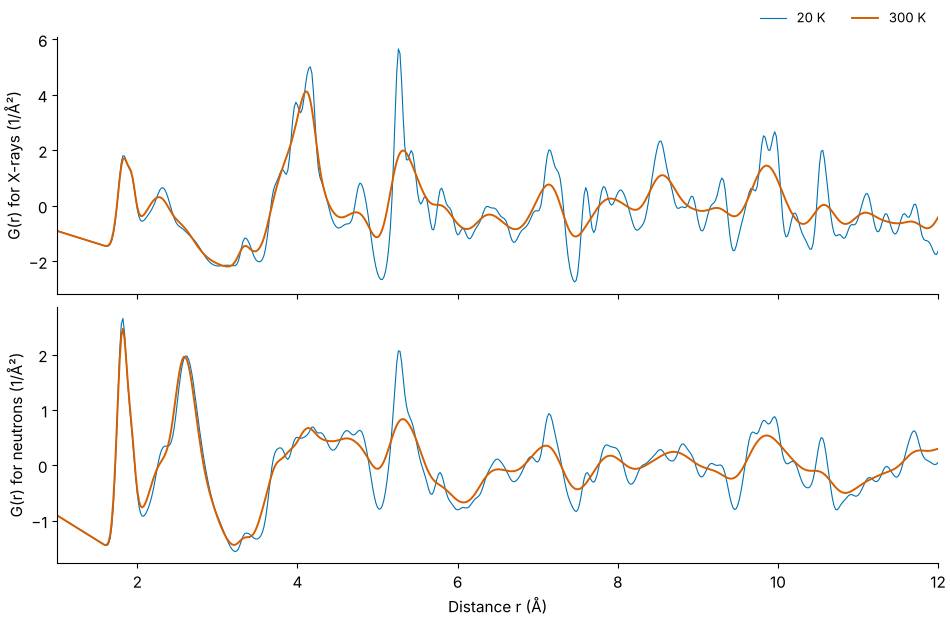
The reduced pair distribution function of ordering F3-1 at 20 and 300 K, weighted for X-rays and for neutrons. The peaks' widths come from harmonic vibration alone, with no instrument's blur.

#### Kinetic energies and isotopes

An atom's kinetic energy K is half of its share of every mode's energy, and its mean force constant is its mass times its mean square angular frequency. K exceeds the classical 3kT/2 by an amount that, when hot, goes as the force constant over the mass, so among one element's sites the stiffest draws the heavy isotopes most. Modes too soft to count elsewhere are given their classical energy here. For a nominal isotope one unit heavier than the element's mean mass m, whether or not it has one, ln β = (K/kT − 3/2)/(m + 1), to first order in the mass. For the first site below at 300 K that is (48.558/25.852 − 1.5)/(19.00 + 1) = 18.92×10⁻³. Between two phases at equilibrium the difference of their 1000 ln β is the vibrational part of the fractionation, per thousand. In the heaviest elements the nucleus's size matters more.

| Element | Atoms | Nearest neighbour (Å) | K at 20 K (meV) | K at 300 K | K at 600 K | Force constant (N/m) | 1000 ln β at 300 K | At 600 K |
| --- | --- | --- | --- | --- | --- | --- | --- | --- |
| F | 1 | 1.797 | 31.253 | 48.558 | 82.771 | 161 | 18.92 | 5.04 |
| F | 1 | 1.925 | 27.865 | 48.234 | 82.715 | 161 | 18.29 | 4.99 |
| F | 1 | 1.849 | 32.618 | 49.318 | 83.191 | 174 | 20.39 | 5.45 |
| F | 1 | 1.981 | 28.811 | 47.406 | 82.156 | 142 | 16.69 | 4.45 |
| F | 1 | 1.819 | 33.536 | 49.516 | 83.268 | 176 | 20.77 | 5.52 |
| F | 1 | 1.896 | 31.099 | 48.462 | 82.731 | 160 | 18.73 | 5.00 |
| F | 1 | 1.982 | 28.850 | 47.380 | 82.141 | 141 | 16.64 | 4.43 |
| F | 1 | 2.095 | 27.578 | 46.576 | 81.681 | 127 | 15.08 | 3.99 |
| F | 1 | 1.806 | 30.487 | 49.761 | 83.630 | 190 | 21.24 | 5.87 |
| F | 1 | 1.806 | 31.663 | 50.248 | 83.904 | 199 | 22.18 | 6.14 |
| F | 1 | 1.820 | 29.608 | 49.356 | 83.405 | 183 | 20.46 | 5.66 |
| F | 1 | 1.715 | 31.645 | 50.108 | 83.799 | 195 | 21.92 | 6.04 |
| F | 1 | 1.878 | 29.349 | 47.972 | 82.498 | 153 | 17.78 | 4.78 |
| F | 1 | 1.791 | 31.208 | 48.542 | 82.770 | 161 | 18.88 | 5.04 |
| F | 1 | 1.952 | 33.411 | 49.586 | 83.318 | 178 | 20.90 | 5.57 |
| F | 1 | 1.786 | 28.344 | 47.655 | 82.324 | 148 | 17.17 | 4.61 |
| F | 1 | 1.907 | 27.719 | 47.214 | 82.077 | 140 | 16.32 | 4.37 |
| F | 1 | 1.846 | 31.360 | 48.308 | 82.602 | 155 | 18.43 | 4.88 |
| F | 1 | 1.878 | 29.575 | 48.030 | 82.521 | 154 | 17.90 | 4.80 |
| F | 1 | 1.847 | 30.320 | 48.860 | 83.028 | 170 | 19.50 | 5.29 |
| F | 1 | 1.937 | 27.257 | 47.800 | 82.468 | 153 | 17.45 | 4.75 |
| F | 1 | 1.926 | 28.169 | 48.263 | 82.731 | 161 | 18.35 | 5.01 |
| F | 1 | 1.754 | 31.296 | 49.229 | 83.213 | 176 | 20.21 | 5.47 |
| F | 1 | 1.808 | 31.532 | 48.372 | 82.643 | 157 | 18.56 | 4.92 |
| F | 1 | 1.883 | 27.947 | 47.460 | 82.218 | 144 | 16.79 | 4.51 |
| F | 1 | 1.878 | 28.759 | 47.705 | 82.347 | 148 | 17.27 | 4.63 |
| F | 1 | 1.806 | 30.608 | 48.059 | 82.482 | 152 | 17.95 | 4.76 |
| F | 1 | 1.785 | 32.977 | 49.591 | 83.359 | 179 | 20.91 | 5.61 |
| F | 1 | 2.059 | 27.576 | 46.563 | 81.660 | 126 | 15.06 | 3.97 |
| F | 1 | 2.119 | 27.360 | 46.224 | 81.473 | 120 | 14.40 | 3.79 |
| F | 1 | 1.780 | 29.389 | 47.915 | 82.449 | 151 | 17.67 | 4.73 |
| F | 1 | 1.828 | 30.476 | 49.424 | 83.396 | 182 | 20.59 | 5.65 |
| F | 1 | 1.780 | 29.388 | 48.189 | 82.618 | 157 | 18.20 | 4.90 |
| F | 1 | 2.050 | 27.769 | 46.535 | 81.642 | 125 | 15.00 | 3.95 |
| F | 1 | 1.793 | 31.864 | 48.872 | 82.940 | 166 | 19.52 | 5.21 |
| F | 1 | 1.846 | 30.128 | 48.658 | 82.914 | 166 | 19.11 | 5.18 |
| F | 1 | 1.784 | 29.027 | 47.808 | 82.390 | 149 | 17.47 | 4.68 |
| F | 1 | 1.862 | 30.271 | 48.496 | 82.793 | 162 | 18.80 | 5.06 |
| F | 1 | 1.744 | 30.891 | 49.035 | 83.128 | 173 | 19.84 | 5.39 |
| F | 1 | 1.943 | 27.163 | 47.860 | 82.506 | 154 | 17.57 | 4.79 |
| F | 1 | 1.799 | 29.972 | 48.043 | 82.495 | 152 | 17.92 | 4.78 |
| F | 1 | 1.837 | 29.416 | 48.902 | 83.107 | 173 | 19.58 | 5.37 |
| F | 1 | 1.830 | 31.359 | 48.476 | 82.718 | 159 | 18.76 | 4.99 |
| F | 1 | 1.885 | 27.643 | 47.313 | 82.139 | 142 | 16.51 | 4.43 |
| Ge | 1 | 1.715 | 29.385 | 48.241 | 82.654 | 604 | 4.97 | 1.34 |
| Ge | 1 | 1.754 | 29.272 | 48.260 | 82.652 | 603 | 4.98 | 1.34 |
| Ge | 1 | 1.744 | 29.842 | 48.429 | 82.744 | 614 | 5.07 | 1.36 |
| Ru | 1 | 1.806 | 27.866 | 48.521 | 82.889 | 885 | 3.69 | 1.01 |
| Ru | 1 | 1.806 | 27.325 | 48.423 | 82.849 | 879 | 3.66 | 1.00 |
| Ru | 1 | 1.820 | 26.095 | 47.330 | 82.206 | 770 | 3.24 | 0.88 |
| Hg | 1 | 2.242 | 8.143 | 39.524 | 77.934 | 121 | 0.14 | 0.04 |
| Hg | 1 | 2.214 | 8.067 | 39.589 | 77.968 | 132 | 0.16 | 0.04 |
| Pb | 1 | 2.337 | 6.979 | 39.342 | 77.843 | 95 | 0.10 | 0.03 |
| Pb | 1 | 1.937 | 13.099 | 41.489 | 78.994 | 483 | 0.50 | 0.13 |
| Pb | 1 | 1.925 | 12.478 | 41.344 | 78.932 | 465 | 0.48 | 0.13 |
| Pb | 1 | 1.943 | 13.273 | 41.464 | 78.980 | 478 | 0.50 | 0.13 |

### Ordering F3-3

The phonons are the learned potential's, from a supercell of 392 atoms and a mesh of 12×6×4 wave vectors. Distances are those of its static structure, with no thermal expansion.

#### Near contacts

Each row is a set of contacts that symmetry makes equal, in the first shell of its two elements. Two elements are listed if their shortest distance is within 1.25 times the larger of their nearest-neighbour distances. A shell ends at the widest gap in their distances that begins within 1.35 times the shortest. σ² is in Å². The last column is the share of the two atoms' separate motion at 300 K that their moving together removes.

| Pair | Length (Å) | In the primitive cell | σ² at 20 K | σ² at 100 K | σ² at 200 K | σ² at 300 K | σ² at 450 K | σ² at 600 K | Correlation |
| --- | --- | --- | --- | --- | --- | --- | --- | --- | --- |
| Ge–F | 1.716 | 1 | 0.0016 | 0.0016 | 0.0016 | 0.0017 | 0.0020 | 0.0024 | 94% |
| Ge–F | 1.732 | 1 | 0.0017 | 0.0017 | 0.0018 | 0.0019 | 0.0023 | 0.0028 | 93% |
| Ge–F | 1.763 | 1 | 0.0019 | 0.0020 | 0.0022 | 0.0026 | 0.0033 | 0.0040 | 92% |
| Ge–F | 1.767 | 1 | 0.0019 | 0.0019 | 0.0020 | 0.0022 | 0.0027 | 0.0033 | 94% |
| Ge–F | 1.776 | 1 | 0.0019 | 0.0020 | 0.0021 | 0.0023 | 0.0028 | 0.0034 | 92% |
| Ge–F | 1.776 | 1 | 0.0020 | 0.0020 | 0.0021 | 0.0023 | 0.0028 | 0.0035 | 93% |
| Ge–F | 1.776 | 1 | 0.0019 | 0.0020 | 0.0021 | 0.0023 | 0.0029 | 0.0035 | 94% |
| Ge–F | 1.779 | 1 | 0.0020 | 0.0020 | 0.0021 | 0.0023 | 0.0028 | 0.0035 | 93% |
| Ge–F | 1.790 | 1 | 0.0020 | 0.0021 | 0.0023 | 0.0026 | 0.0033 | 0.0041 | 90% |
| Ge–F | 1.795 | 1 | 0.0020 | 0.0021 | 0.0023 | 0.0026 | 0.0033 | 0.0041 | 92% |
| Ge–F | 1.795 | 1 | 0.0021 | 0.0021 | 0.0022 | 0.0025 | 0.0032 | 0.0039 | 91% |
| Ge–F | 1.798 | 1 | 0.0021 | 0.0021 | 0.0023 | 0.0026 | 0.0033 | 0.0041 | 91% |
| Ge–F | 1.811 | 1 | 0.0022 | 0.0023 | 0.0025 | 0.0029 | 0.0036 | 0.0045 | 90% |
| Ge–F | 1.816 | 1 | 0.0023 | 0.0023 | 0.0026 | 0.0031 | 0.0040 | 0.0050 | 92% |
| Ge–F | 1.822 | 1 | 0.0022 | 0.0023 | 0.0025 | 0.0029 | 0.0037 | 0.0046 | 90% |
| Ge–F | 1.833 | 1 | 0.0023 | 0.0024 | 0.0027 | 0.0032 | 0.0042 | 0.0052 | 89% |
| Ge–F | 1.847 | 1 | 0.0024 | 0.0025 | 0.0028 | 0.0034 | 0.0044 | 0.0056 | 89% |
| Ge–F | 1.873 | 1 | 0.0025 | 0.0026 | 0.0030 | 0.0037 | 0.0048 | 0.0061 | 88% |
| Ru–F | 1.802 | 1 | 0.0015 | 0.0015 | 0.0015 | 0.0016 | 0.0018 | 0.0021 | 95% |
| Ru–F | 1.811 | 1 | 0.0015 | 0.0015 | 0.0015 | 0.0016 | 0.0019 | 0.0022 | 95% |
| Ru–F | 1.814 | 1 | 0.0015 | 0.0015 | 0.0015 | 0.0016 | 0.0019 | 0.0022 | 97% |
| Ru–F | 1.819 | 1 | 0.0015 | 0.0015 | 0.0016 | 0.0017 | 0.0019 | 0.0023 | 96% |
| Ru–F | 1.840 | 1 | 0.0016 | 0.0017 | 0.0017 | 0.0019 | 0.0022 | 0.0027 | 93% |
| Ru–F | 1.851 | 1 | 0.0016 | 0.0017 | 0.0018 | 0.0020 | 0.0024 | 0.0029 | 96% |
| Ru–F | 1.865 | 1 | 0.0017 | 0.0018 | 0.0018 | 0.0020 | 0.0024 | 0.0030 | 93% |
| Ru–F | 1.868 | 1 | 0.0017 | 0.0018 | 0.0018 | 0.0020 | 0.0024 | 0.0030 | 94% |
| Ru–F | 1.871 | 1 | 0.0017 | 0.0017 | 0.0018 | 0.0020 | 0.0024 | 0.0029 | 95% |
| Ru–F | 1.875 | 1 | 0.0018 | 0.0018 | 0.0019 | 0.0021 | 0.0025 | 0.0031 | 93% |
| Ru–F | 1.877 | 1 | 0.0018 | 0.0018 | 0.0019 | 0.0022 | 0.0027 | 0.0032 | 93% |
| Ru–F | 1.885 | 1 | 0.0018 | 0.0019 | 0.0020 | 0.0022 | 0.0027 | 0.0033 | 92% |
| Ru–F | 1.887 | 1 | 0.0018 | 0.0019 | 0.0020 | 0.0023 | 0.0029 | 0.0035 | 93% |
| Ru–F | 1.911 | 1 | 0.0019 | 0.0020 | 0.0021 | 0.0025 | 0.0031 | 0.0038 | 91% |
| Ru–F | 1.912 | 1 | 0.0019 | 0.0020 | 0.0021 | 0.0024 | 0.0030 | 0.0037 | 93% |
| Ru–F | 1.952 | 1 | 0.0020 | 0.0020 | 0.0022 | 0.0025 | 0.0032 | 0.0039 | 93% |
| Ru–F | 1.990 | 1 | 0.0021 | 0.0022 | 0.0025 | 0.0029 | 0.0037 | 0.0047 | 91% |
| Ru–F | 1.992 | 1 | 0.0021 | 0.0022 | 0.0025 | 0.0030 | 0.0038 | 0.0048 | 90% |
| Hg–F | 2.207 | 1 | 0.0029 | 0.0033 | 0.0045 | 0.0059 | 0.0083 | 0.0108 | 82% |
| Hg–F | 2.227 | 1 | 0.0033 | 0.0040 | 0.0056 | 0.0076 | 0.0108 | 0.0141 | 83% |
| Hg–F | 2.263 | 1 | 0.0027 | 0.0035 | 0.0051 | 0.0069 | 0.0099 | 0.0129 | 80% |
| Hg–F | 2.279 | 1 | 0.0034 | 0.0042 | 0.0061 | 0.0084 | 0.0120 | 0.0157 | 81% |
| Hg–F | 2.282 | 1 | 0.0032 | 0.0042 | 0.0062 | 0.0085 | 0.0122 | 0.0160 | 75% |
| Hg–F | 2.347 | 1 | 0.0043 | 0.0060 | 0.0094 | 0.0133 | 0.0193 | 0.0254 | 70% |
| Hg–F | 2.350 | 1 | 0.0042 | 0.0068 | 0.0113 | 0.0161 | 0.0235 | 0.0311 | 62% |
| Hg–F | 2.362 | 1 | 0.0045 | 0.0064 | 0.0102 | 0.0145 | 0.0211 | 0.0279 | 64% |
| Hg–F | 2.362 | 1 | 0.0039 | 0.0055 | 0.0087 | 0.0122 | 0.0177 | 0.0234 | 70% |
| Hg–F | 2.372 | 1 | 0.0036 | 0.0047 | 0.0072 | 0.0099 | 0.0143 | 0.0188 | 73% |
| Hg–F | 2.383 | 1 | 0.0032 | 0.0050 | 0.0080 | 0.0113 | 0.0165 | 0.0217 | 63% |
| Hg–F | 2.413 | 1 | 0.0040 | 0.0067 | 0.0112 | 0.0160 | 0.0235 | 0.0310 | 63% |
| Hg–F | 2.544 | 1 | 0.0083 | 0.0182 | 0.0335 | 0.0494 | 0.0734 | 0.0976 | 9% |
| Hg–F | 2.545 | 1 | 0.0042 | 0.0082 | 0.0143 | 0.0208 | 0.0306 | 0.0405 | 36% |
| Pb–F | 1.921 | 1 | 0.0015 | 0.0015 | 0.0016 | 0.0017 | 0.0020 | 0.0024 | 95% |
| Pb–F | 1.922 | 1 | 0.0015 | 0.0015 | 0.0016 | 0.0017 | 0.0020 | 0.0024 | 96% |
| Pb–F | 1.938 | 1 | 0.0016 | 0.0016 | 0.0016 | 0.0018 | 0.0021 | 0.0025 | 95% |
| Pb–F | 1.945 | 1 | 0.0016 | 0.0016 | 0.0017 | 0.0018 | 0.0022 | 0.0027 | 94% |
| Pb–F | 1.976 | 1 | 0.0019 | 0.0020 | 0.0023 | 0.0028 | 0.0036 | 0.0045 | 91% |
| Pb–F | 1.986 | 1 | 0.0018 | 0.0018 | 0.0020 | 0.0022 | 0.0028 | 0.0034 | 94% |
| Pb–F | 2.048 | 1 | 0.0021 | 0.0022 | 0.0024 | 0.0029 | 0.0038 | 0.0048 | 89% |
| Pb–F | 2.059 | 1 | 0.0021 | 0.0022 | 0.0024 | 0.0029 | 0.0037 | 0.0047 | 90% |
| Pb–F | 2.085 | 1 | 0.0021 | 0.0022 | 0.0026 | 0.0032 | 0.0042 | 0.0053 | 90% |
| Pb–F | 2.123 | 1 | 0.0024 | 0.0027 | 0.0033 | 0.0042 | 0.0057 | 0.0073 | 86% |
| Pb–F | 2.144 | 1 | 0.0024 | 0.0026 | 0.0033 | 0.0042 | 0.0057 | 0.0073 | 87% |
| Pb–F | 2.147 | 1 | 0.0025 | 0.0028 | 0.0036 | 0.0046 | 0.0063 | 0.0081 | 85% |
| Pb–F | 2.173 | 1 | 0.0026 | 0.0029 | 0.0038 | 0.0049 | 0.0068 | 0.0088 | 83% |
| Pb–F | 2.194 | 1 | 0.0028 | 0.0031 | 0.0040 | 0.0052 | 0.0072 | 0.0093 | 82% |
| Pb–F | 2.195 | 1 | 0.0026 | 0.0030 | 0.0040 | 0.0052 | 0.0072 | 0.0093 | 82% |
| Pb–F | 2.278 | 1 | 0.0031 | 0.0039 | 0.0055 | 0.0075 | 0.0106 | 0.0139 | 74% |
| Pb–F | 2.288 | 1 | 0.0035 | 0.0045 | 0.0067 | 0.0092 | 0.0132 | 0.0174 | 71% |
| Pb–F | 2.321 | 1 | 0.0038 | 0.0059 | 0.0096 | 0.0135 | 0.0197 | 0.0260 | 67% |
| Pb–F | 2.354 | 1 | 0.0045 | 0.0061 | 0.0096 | 0.0136 | 0.0197 | 0.0260 | 63% |
| Pb–F | 2.382 | 1 | 0.0042 | 0.0068 | 0.0113 | 0.0161 | 0.0235 | 0.0311 | 52% |
| Pb–F | 2.417 | 1 | 0.0033 | 0.0043 | 0.0064 | 0.0088 | 0.0126 | 0.0165 | 71% |
| Pb–F | 2.442 | 1 | 0.0032 | 0.0048 | 0.0077 | 0.0108 | 0.0157 | 0.0207 | 66% |
| Pb–F | 2.476 | 1 | 0.0060 | 0.0134 | 0.0244 | 0.0358 | 0.0531 | 0.0706 | 25% |
| Pb–F | 2.482 | 1 | 0.0039 | 0.0056 | 0.0090 | 0.0126 | 0.0184 | 0.0242 | 65% |
| Pb–F | 2.497 | 1 | 0.0037 | 0.0054 | 0.0087 | 0.0123 | 0.0179 | 0.0235 | 66% |
| Pb–F | 2.547 | 1 | 0.0041 | 0.0075 | 0.0129 | 0.0186 | 0.0274 | 0.0362 | 47% |
| Pb–F | 2.551 | 1 | 0.0042 | 0.0065 | 0.0107 | 0.0152 | 0.0222 | 0.0293 | 60% |
| Pb–F | 2.562 | 1 | 0.0047 | 0.0069 | 0.0113 | 0.0160 | 0.0235 | 0.0310 | 61% |

Where a shell is narrow, a measurement sees its thermal σ² and the static variance of its lengths added together. By kind, and split at any gap of over 0.2 Å, these are:

| Pair | Contacts in the primitive cell | Mean length (Å) | Static variance (Å²) | Thermal σ² at 20 K (Å²) | At 300 K | Range of lengths (Å) | Range of σ² at 300 K |
| --- | --- | --- | --- | --- | --- | --- | --- |
| Ge–F | 18 | 1.792 | 0.0014 | 0.0021 | 0.0026 | 1.716 to 1.873 | 0.0017 to 0.0037 |
| Ru–F | 18 | 1.879 | 0.0030 | 0.0018 | 0.0021 | 1.802 to 1.992 | 0.0016 to 0.0030 |
| Hg–F | 14 | 2.353 | 0.0096 | 0.0040 | 0.0143 | 2.207 to 2.545 | 0.0059 to 0.0494 |
| Pb–F | 28 | 2.230 | 0.0442 | 0.0030 | 0.0085 | 1.921 to 2.562 | 0.0017 to 0.0358 |

#### Pair distribution

Every pair within 13.5 Å adds a Gaussian of variance σ² at its distance. With ρᵢⱼ(r) the pairs of two elements per Å and per atom, each counted from both of its atoms, ρ the atoms per Å³ and w an element's weight, G(r) = Σ wᵢ·wⱼ·ρᵢⱼ(r)/(⟨w⟩²·r) − 4πr·ρ. Here ρ = 1/13.949. For X-rays w is taken as the atomic number, and for neutrons it is the natural element's scattering length in pymatgen's table. At 300 K, in 1/Å²:

| r (Å) | X-rays | neutrons |
| --- | --- | --- |
| 1.20 | −1.08 | −1.08 |
| 1.30 | −1.17 | −1.17 |
| 1.40 | −1.26 | −1.26 |
| 1.50 | −1.35 | −1.35 |
| 1.60 | −1.43 | −1.43 |
| 1.70 | −0.89 | −0.54 |
| 1.80 | 1.33 | 2.19 |
| 1.90 | 1.47 | 1.27 |
| 2.00 | 0.00 | −0.40 |
| 2.10 | −0.22 | −0.66 |
| 2.20 | 0.11 | −0.28 |
| 2.30 | 0.04 | −0.08 |
| 2.40 | −0.06 | 0.53 |
| 2.50 | −0.25 | 1.62 |
| 2.60 | −0.67 | 2.01 |
| 2.70 | −1.26 | 1.14 |
| 2.80 | −1.73 | 0.04 |
| 2.90 | −1.98 | −0.58 |
| 3.00 | −2.11 | −0.94 |
| 3.10 | −2.15 | −1.21 |
| 3.20 | −1.88 | −1.29 |
| 3.30 | −1.42 | −1.21 |
| 3.40 | −1.77 | −1.27 |
| 3.50 | −1.62 | −0.99 |
| 3.60 | −0.78 | −0.47 |
| 3.70 | 0.33 | 0.01 |
| 3.80 | 1.30 | 0.16 |
| 3.90 | 2.15 | 0.31 |
| 4.00 | 2.80 | 0.33 |
| 4.10 | 3.35 | 0.38 |
| 4.20 | 2.85 | 0.38 |
| 4.30 | 1.11 | 0.25 |
| 4.40 | 0.17 | 0.27 |
| 4.50 | −0.06 | 0.42 |
| 4.60 | −0.13 | 0.54 |
| 4.70 | −0.32 | 0.47 |
| 4.80 | −0.68 | 0.27 |
| 4.90 | −0.98 | 0.14 |
| 5.00 | −0.92 | 0.15 |
| 5.10 | −0.18 | 0.33 |
| 5.20 | 1.17 | 0.63 |
| 5.30 | 2.15 | 0.83 |
| 5.40 | 1.92 | 0.72 |
| 5.50 | 0.98 | 0.38 |
| 5.60 | 0.29 | 0.00 |
| 5.70 | 0.14 | −0.24 |
| 5.80 | 0.06 | −0.36 |
| 5.90 | −0.27 | −0.47 |
| 6.00 | −0.65 | −0.57 |
| 6.10 | −0.89 | −0.60 |
| 6.20 | −0.93 | −0.54 |
| 6.30 | −0.79 | −0.43 |
| 6.40 | −0.56 | −0.30 |
| 6.50 | −0.40 | −0.16 |
| 6.60 | −0.43 | −0.05 |
| 6.70 | −0.58 | 0.02 |
| 6.80 | −0.48 | 0.15 |
| 6.90 | −0.06 | 0.31 |
| 7.00 | 0.39 | 0.37 |
| 7.10 | 0.67 | 0.28 |
| 7.20 | 0.46 | 0.07 |
| 7.30 | −0.22 | −0.18 |
| 7.40 | −0.80 | −0.30 |
| 7.50 | −1.03 | −0.27 |
| 7.60 | −1.02 | −0.18 |
| 7.70 | −0.81 | −0.08 |
| 7.80 | −0.38 | 0.01 |
| 7.90 | 0.14 | 0.07 |
| 8.00 | 0.35 | 0.02 |

#### Kinetic energies and isotopes

An atom's kinetic energy K is half of its share of every mode's energy, and its mean force constant is its mass times its mean square angular frequency. K exceeds the classical 3kT/2 by an amount that, when hot, goes as the force constant over the mass, so among one element's sites the stiffest draws the heavy isotopes most. Modes too soft to count elsewhere are given their classical energy here. For a nominal isotope one unit heavier than the element's mean mass m, whether or not it has one, ln β = (K/kT − 3/2)/(m + 1), to first order in the mass. For the first site below at 300 K that is (48.379/25.852 − 1.5)/(19.00 + 1) = 18.57×10⁻³. Between two phases at equilibrium the difference of their 1000 ln β is the vibrational part of the fractionation, per thousand. In the heaviest elements the nucleus's size matters more.

| Element | Atoms | Nearest neighbour (Å) | K at 20 K (meV) | K at 300 K | K at 600 K | Force constant (N/m) | 1000 ln β at 300 K | At 600 K |
| --- | --- | --- | --- | --- | --- | --- | --- | --- |
| F | 1 | 1.779 | 30.281 | 48.379 | 82.701 | 159 | 18.57 | 4.98 |
| F | 1 | 1.921 | 27.894 | 48.324 | 82.769 | 162 | 18.46 | 5.04 |
| F | 1 | 1.873 | 32.473 | 49.178 | 83.107 | 171 | 20.12 | 5.37 |
| F | 1 | 1.986 | 29.018 | 47.453 | 82.176 | 142 | 16.78 | 4.47 |
| F | 1 | 1.822 | 33.876 | 49.680 | 83.357 | 179 | 21.09 | 5.61 |
| F | 1 | 1.887 | 30.451 | 48.321 | 82.667 | 158 | 18.46 | 4.94 |
| F | 1 | 1.976 | 28.650 | 47.394 | 82.156 | 142 | 16.67 | 4.45 |
| F | 1 | 2.085 | 27.796 | 46.751 | 81.783 | 130 | 15.42 | 4.09 |
| F | 1 | 1.802 | 30.594 | 49.940 | 83.749 | 194 | 21.59 | 5.99 |
| F | 1 | 1.811 | 31.166 | 49.979 | 83.743 | 194 | 21.67 | 5.98 |
| F | 1 | 1.814 | 29.853 | 49.492 | 83.487 | 186 | 20.72 | 5.74 |
| F | 1 | 1.716 | 31.603 | 50.087 | 83.784 | 195 | 21.87 | 6.02 |
| F | 1 | 1.871 | 29.335 | 48.074 | 82.564 | 155 | 17.98 | 4.84 |
| F | 1 | 1.798 | 30.973 | 48.366 | 82.664 | 158 | 18.55 | 4.94 |
| F | 1 | 1.952 | 33.767 | 49.755 | 83.406 | 180 | 21.23 | 5.66 |
| F | 1 | 1.776 | 28.344 | 47.724 | 82.365 | 149 | 17.30 | 4.65 |
| F | 1 | 1.911 | 27.597 | 46.959 | 81.922 | 135 | 15.82 | 4.22 |
| F | 1 | 1.847 | 31.315 | 48.297 | 82.596 | 155 | 18.41 | 4.87 |
| F | 1 | 1.868 | 29.136 | 48.032 | 82.538 | 154 | 17.90 | 4.82 |
| F | 1 | 1.877 | 29.625 | 48.107 | 82.563 | 155 | 18.05 | 4.84 |
| F | 1 | 1.938 | 27.381 | 47.812 | 82.472 | 153 | 17.47 | 4.75 |
| F | 1 | 1.922 | 27.998 | 48.313 | 82.770 | 163 | 18.44 | 5.04 |
| F | 1 | 1.763 | 30.293 | 48.843 | 82.996 | 169 | 19.47 | 5.26 |
| F | 1 | 1.816 | 31.216 | 48.193 | 82.541 | 153 | 18.21 | 4.82 |
| F | 1 | 1.875 | 28.123 | 47.580 | 82.284 | 146 | 17.03 | 4.57 |
| F | 1 | 1.885 | 27.733 | 47.253 | 82.093 | 140 | 16.39 | 4.39 |
| F | 1 | 1.811 | 29.902 | 47.707 | 82.289 | 146 | 17.27 | 4.58 |
| F | 1 | 1.790 | 33.324 | 49.686 | 83.403 | 181 | 21.10 | 5.65 |
| F | 1 | 2.059 | 27.836 | 46.708 | 81.739 | 128 | 15.34 | 4.05 |
| F | 1 | 2.123 | 27.045 | 46.080 | 81.394 | 118 | 14.12 | 3.71 |
| F | 1 | 1.776 | 28.998 | 47.914 | 82.456 | 152 | 17.67 | 4.74 |
| F | 1 | 1.819 | 31.577 | 49.962 | 83.710 | 192 | 21.63 | 5.95 |
| F | 1 | 1.776 | 30.220 | 48.593 | 82.846 | 164 | 18.98 | 5.12 |
| F | 1 | 2.048 | 27.627 | 46.519 | 81.636 | 125 | 14.97 | 3.95 |
| F | 1 | 1.795 | 33.234 | 49.628 | 83.355 | 179 | 20.99 | 5.61 |
| F | 1 | 1.840 | 30.392 | 48.906 | 83.065 | 171 | 19.59 | 5.33 |
| F | 1 | 1.767 | 30.275 | 48.587 | 82.845 | 164 | 18.97 | 5.12 |
| F | 1 | 1.865 | 30.478 | 48.560 | 82.824 | 163 | 18.92 | 5.09 |
| F | 1 | 1.732 | 31.332 | 49.496 | 83.418 | 183 | 20.73 | 5.67 |
| F | 1 | 1.945 | 26.906 | 47.654 | 82.383 | 150 | 17.17 | 4.67 |
| F | 1 | 1.795 | 30.143 | 48.164 | 82.564 | 155 | 18.16 | 4.84 |
| F | 1 | 1.851 | 28.808 | 48.362 | 82.773 | 162 | 18.54 | 5.05 |
| F | 1 | 1.833 | 31.443 | 48.474 | 82.711 | 159 | 18.75 | 4.99 |
| F | 1 | 1.912 | 27.390 | 46.814 | 81.835 | 132 | 15.54 | 4.14 |
| Ge | 1 | 1.716 | 29.399 | 48.316 | 82.698 | 609 | 5.01 | 1.35 |
| Ge | 1 | 1.763 | 29.291 | 48.340 | 82.704 | 610 | 5.02 | 1.35 |
| Ge | 1 | 1.732 | 29.728 | 48.387 | 82.726 | 612 | 5.05 | 1.36 |
| Ru | 1 | 1.811 | 27.819 | 48.607 | 82.941 | 894 | 3.73 | 1.02 |
| Ru | 1 | 1.802 | 27.238 | 48.421 | 82.853 | 880 | 3.65 | 1.00 |
| Ru | 1 | 1.814 | 25.915 | 47.150 | 82.094 | 750 | 3.17 | 0.86 |
| Hg | 1 | 2.207 | 8.210 | 39.626 | 77.987 | 138 | 0.16 | 0.04 |
| Hg | 1 | 2.227 | 7.848 | 39.518 | 77.932 | 120 | 0.14 | 0.04 |
| Pb | 1 | 2.417 | 6.867 | 39.289 | 77.815 | 85 | 0.09 | 0.02 |
| Pb | 1 | 1.938 | 13.190 | 41.508 | 79.003 | 486 | 0.51 | 0.13 |
| Pb | 1 | 1.921 | 12.132 | 41.312 | 78.919 | 461 | 0.47 | 0.13 |
| Pb | 1 | 1.945 | 13.055 | 41.450 | 78.974 | 477 | 0.50 | 0.13 |

### Limits

As a test, six supercells were drawn from the harmonic phonons' own distribution of displacements, with zero-point motion. This is the rms force that the harmonic constants miss in them, as a share of the whole, at the first of 100, 300 and 600 K where it passes 40%. A large share need not shift an element's mean frequency much.

| T (K) | All atoms of ordering F3-1 | F | Ge | Ru | Hg | Pb |
| --- | --- | --- | --- | --- | --- | --- |
| 300 | 33% | 34% | 29% | 28% | 46% | 36% |
| 600 | 47% | 51% | 35% | 43% | 52% | 44% |

| T (K) | All atoms of ordering F3-3 | F | Ge | Ru | Hg | Pb |
| --- | --- | --- | --- | --- | --- | --- |
| 300 | 34% | 37% | 30% | 24% | 46% | 39% |
| 600 | 46% | 48% | 39% | 35% | 62% | 51% |

The motion is harmonic, so the peaks are symmetric. These values have no error bar of their own. With the force constants interpolated between the supercell's own wave vectors, ordering F3-1 has imaginary modes down to 0.23i THz, which are left out of any sum that meets them. At q = (0, 1/2, 0) in the conventional cell's reciprocal axes, interpolation gives 0.23i THz, and a supercell that holds that wave vector gives 0.51 THz. So that mode is an artefact of the interpolation. The potential has no spins, so magnetic order, its heat capacity and its coupling to the lattice are left out. With the force constants interpolated between the supercell's own wave vectors, ordering F3-3 has imaginary modes down to 0.22i THz, which are left out of any sum that meets them. At q = (−1/21, 5/21, 1/7) in the conventional cell's reciprocal axes, interpolation gives 0.22i THz, and a supercell that holds that wave vector gives 0.37 THz. So that mode is an artefact of the interpolation. In ordering F3-1 47% of the rms force at 600 K isn't harmonic, so its values at that temperature and above are rough. For Hg in ordering F3-1 46% of the rms force isn't harmonic at 300 K, so that element's motion is rough from there. In ordering F3-3 46% of the rms force at 600 K isn't harmonic, so its values at that temperature and above are rough. For Hg in ordering F3-3 46% of the rms force isn't harmonic at 300 K, so that element's motion is rough from there. No separate long-range electric term is added to the phonons, so the splitting of longitudinal from transverse optical modes is missing at Γ and rough near it. Neutrons are strongly absorbed by natural Hg, and that absorption is left out.

## Carrier masses of Hg2Ge3Ru3Pb4F44 (F3)

The bands are VASP's, in r²SCAN, with a Hubbard U where the polymorph has one.

The values are those of one ordering, F3-1, which stands for 80% of the polymorph at 300 K. The other orderings are left out, and so is the scattering by disorder.

### The bands

The cell, in Å, is the one relaxed in r²SCAN+rVV10, with 56 atoms. Tensors below are in its Cartesian frame, directions in square brackets are the nearest short multiples of its vectors, within 8°, and k-points are fractions of its reciprocal vectors.

```
    5.2889     0.0025    -0.0069
   -2.3118     9.4596    -0.0060
   -0.9560    -0.4860    15.3923
```

The density was found in r²SCAN+U without spin–orbit coupling, in VASP, with plane waves to 500 eV on a 5×3×2 mesh. rVV10, which serves the forces, is left out. U − J is 2.1 eV on Ru d, as fixed by matching HSE06's moment in this compound. The moments were started opposed, as in the lowest of the calculated orders that fit this cell, and the cell ended with 2.0 μB. That state is kept at every temperature. That parts the two spins' edges by 736 meV for holes and 90 meV for electrons. Once heat disorders the moments both spins would count alike, which can double a band's effective density of states and add up to (k/e) ln 2 to the size of its Seebeck coefficient.

VASP printed these iterations, with the energy, its change and the residuals:

```
       N       E                     dE             d eps       ncg     rms          rms(c)
DAV:   1     0.129594459038E+05    0.12959E+05   -0.21429E+05 27330   0.292E+03
DAV:   2     0.291172192882E+04   -0.10048E+05   -0.94082E+04 21660   0.123E+03
DAV:   3    -0.204726014770E+03   -0.31164E+04   -0.28903E+04 23420   0.585E+02
DAV:   4    -0.890398723441E+03   -0.68567E+03   -0.66521E+03 34805   0.318E+02
DAV:   5    -0.944089129268E+03   -0.53690E+02   -0.52825E+02 38160   0.107E+02
DAV:   6    -0.946369041032E+03   -0.22799E+01   -0.22622E+01 38440   0.228E+01    0.792E+01
DAV:   7    -0.693682933452E+03    0.25269E+03   -0.16894E+02 33330   0.565E+01    0.507E+01
DAV:   8    -0.691654901505E+03    0.20280E+01   -0.65883E+01 36920   0.313E+01    0.453E+01
DAV:   9    -0.690628983251E+03    0.10259E+01   -0.49645E+01 36490   0.188E+01    0.395E+01
DAV:  10    -0.687263610787E+03    0.33654E+01   -0.14213E+01 36670   0.226E+01    0.269E+01
DAV:  11    -0.689103457904E+03   -0.18398E+01   -0.65267E+00 37160   0.131E+01    0.171E+01
DAV:  12    -0.690908747907E+03   -0.18053E+01   -0.18257E+00 33140   0.738E+00    0.939E+00
DAV:  13    -0.690945957795E+03   -0.37210E-01   -0.11687E+00 35130   0.554E+00    0.355E+00
DAV:  14    -0.690964189605E+03   -0.18232E-01   -0.39720E-01 35290   0.385E+00    0.245E+00
DAV:  15    -0.690947625013E+03    0.16565E-01   -0.74460E-02 35720   0.123E+00    0.159E+00
DAV:  16    -0.690915011023E+03    0.32614E-01   -0.15919E-02 36550   0.114E+00    0.119E+00
DAV:  17    -0.690885129851E+03    0.29881E-01   -0.20958E-02 37000   0.125E+00    0.808E-01
DAV:  18    -0.690867498744E+03    0.17631E-01   -0.17973E-02 35040   0.108E+00    0.476E-01
DAV:  19    -0.690858738897E+03    0.87598E-02   -0.92545E-03 36540   0.780E-01    0.297E-01
DAV:  20    -0.690856362628E+03    0.23763E-02   -0.57137E-03 30710   0.532E-01    0.192E-01
DAV:  21    -0.690856528579E+03   -0.16595E-03   -0.37882E-03 30530   0.357E-01    0.154E-01
DAV:  22    -0.690856365093E+03    0.16349E-03   -0.97266E-04 25990   0.225E-01    0.119E-01
DAV:  23    -0.690856685651E+03   -0.32056E-03   -0.71065E-04 24570   0.171E-01    0.783E-02
DAV:  24    -0.690856766770E+03   -0.81119E-04   -0.45625E-04 20740   0.124E-01    0.465E-02
DAV:  25    -0.690856875891E+03   -0.10912E-03   -0.21613E-04 15400   0.101E-01    0.301E-02
DAV:  26    -0.690856884671E+03   -0.87798E-05   -0.13125E-04 12690   0.710E-02    0.243E-02
DAV:  27    -0.690856891144E+03   -0.64725E-05   -0.65585E-05 11830   0.540E-02
   1 F= -.69085689E+03 E0= -.69085689E+03  d E =-.516800E-38  mag=    -1.9992
```

Transport needs the bands' slopes within a few kT of each edge, which a uniform mesh smooths over where a valley is narrow. So the levels were found on an 8×6×4 mesh. No band bends sharply enough near an edge to need a finer spacing there. The mesh has 100 distinct k-points. 4 valence and 10 conduction levels come within 1.2 eV of the edges, and BoltzTraP2 fitted each by a Fourier series that reaches 114 Å in real space. The density, the levels and the fit took 10465 s on 60 CPUs (AMD EPYC).

These are the levels in eV that VASP returned at those k-points, beginning with the nearest to either edge. V1 is the highest valence level and C1 the lowest conduction level.

| k | V3 | V2 | V1 | C1 | C2 | C3 |
| --- | --- | --- | --- | --- | --- | --- |
| (0, 0, 0.5) | −0.5906 | −0.5417 | 0.2202 | 0.8377 | 0.9277 | 0.9697 |
| (0.5, 0.5, 0.5) | −0.5554 | −0.5023 | 0.2339 | 0.8621 | 0.9795 | 1.0258 |
| (0.5, 0.5, 0) | −0.5554 | −0.5028 | 0.2338 | 0.8621 | 0.9796 | 1.0254 |
| (0.5, 0.5, 0.25) | −0.5554 | −0.5026 | 0.2338 | 0.8620 | 0.9795 | 1.0256 |
| (0.375, 0.5, −0.25) | −0.5588 | −0.5140 | 0.2336 | 0.8604 | 0.9849 | 1.0375 |
| (0.375, 0.5, 0) | −0.5588 | −0.5141 | 0.2335 | 0.8605 | 0.9847 | 1.0374 |
| (0.375, 0.5, 0.5) | −0.5587 | −0.5139 | 0.2335 | 0.8604 | 0.9847 | 1.0378 |
| (0.375, 0.5, 0.25) | −0.5588 | −0.5141 | 0.2334 | 0.8604 | 0.9845 | 1.0376 |
| (0.25, 0.5, −0.25) | −0.5711 | −0.5274 | 0.2320 | 0.8554 | 0.9961 | 1.0287 |
| (0.25, 0.5, 0.5) | −0.5711 | −0.5274 | 0.2319 | 0.8555 | 0.9961 | 1.0288 |
| (0, 0.167, 0.25) | −0.5887 | −0.5388 | 0.2217 | 0.8398 | 0.9644 | 0.9875 |
| (0.25, 0.5, 0) | −0.5710 | −0.5275 | 0.2318 | 0.8555 | 0.9954 | 1.0283 |
| (0.25, 0.5, 0.25) | −0.5711 | −0.5275 | 0.2317 | 0.8556 | 0.9954 | 1.0284 |
| (0.5, 0.333, 0) | −0.5593 | −0.5037 | 0.2317 | 0.8616 | 0.9795 | 1.0243 |
| (0.5, 0.333, 0.25) | −0.5593 | −0.5036 | 0.2316 | 0.8615 | 0.9794 | 1.0243 |
| (0.5, 0.333, 0.5) | −0.5593 | −0.5034 | 0.2316 | 0.8615 | 0.9793 | 1.0245 |
| (0.5, 0.333, −0.25) | −0.5592 | −0.5035 | 0.2316 | 0.8616 | 0.9793 | 1.0245 |
| (0, 0, 0.25) | −0.5907 | −0.5417 | 0.2196 | 0.8401 | 0.9289 | 0.9647 |
| (0, 0.167, 0.5) | −0.5887 | −0.5387 | 0.2219 | 0.8402 | 0.9639 | 0.9927 |
| (0.375, 0.333, −0.25) | −0.5638 | −0.5141 | 0.2314 | 0.8598 | 0.9844 | 1.0346 |
| (0.375, 0.333, 0) | −0.5638 | −0.5142 | 0.2313 | 0.8598 | 0.9842 | 1.0345 |
| (0.375, 0.333, 0.5) | −0.5638 | −0.5141 | 0.2313 | 0.8598 | 0.9845 | 1.0346 |
| (0.375, 0.333, 0.25) | −0.5638 | −0.5142 | 0.2312 | 0.8597 | 0.9842 | 1.0345 |
| (0.375, −0.333, −0.25) | −0.5617 | −0.5174 | 0.2310 | 0.8598 | 0.9852 | 1.0376 |
| (0.375, −0.333, 0) | −0.5617 | −0.5175 | 0.2309 | 0.8599 | 0.9849 | 1.0375 |
| (0.375, −0.333, 0.25) | −0.5616 | −0.5174 | 0.2309 | 0.8599 | 0.9846 | 1.0379 |
| (0.375, −0.333, 0.5) | −0.5617 | −0.5172 | 0.2309 | 0.8598 | 0.9848 | 1.0379 |
| (0.25, −0.333, 0.5) | −0.5697 | −0.5342 | 0.2297 | 0.8544 | 0.9960 | 1.0287 |
| (0.25, −0.333, −0.25) | −0.5697 | −0.5343 | 0.2297 | 0.8545 | 0.9963 | 1.0283 |
| (0.25, −0.333, 0.25) | −0.5696 | −0.5344 | 0.2295 | 0.8549 | 0.9950 | 1.0288 |
| (0.25, −0.333, 0) | −0.5697 | −0.5344 | 0.2294 | 0.8550 | 0.9955 | 1.0284 |
| (0.125, 0.5, −0.25) | −0.5810 | −0.5284 | 0.2293 | 0.8488 | 1.0009 | 1.0134 |
| (0.125, 0.5, 0.5) | −0.5812 | −0.5285 | 0.2292 | 0.8491 | 1.0012 | 1.0137 |
| (0.25, 0.333, 0.5) | −0.5771 | −0.5290 | 0.2292 | 0.8549 | 0.9958 | 1.0292 |
| (0.25, 0.333, −0.25) | −0.5772 | −0.5290 | 0.2292 | 0.8549 | 0.9957 | 1.0295 |
| (0.25, 0.333, 0) | −0.5770 | −0.5291 | 0.2291 | 0.8547 | 0.9952 | 1.0292 |
| (0, 0, 0) | −0.5908 | −0.5416 | 0.2190 | 0.8426 | 0.9300 | 0.9598 |
| (0.125, 0.5, 0) | −0.5809 | −0.5284 | 0.2290 | 0.8488 | 0.9998 | 1.0129 |
| (0.125, 0.5, 0.25) | −0.5810 | −0.5284 | 0.2290 | 0.8492 | 1.0001 | 1.0132 |
| (0.25, 0.333, 0.25) | −0.5770 | −0.5291 | 0.2290 | 0.8547 | 0.9953 | 1.0289 |
| (0, 0.167, 0) | −0.5888 | −0.5387 | 0.2211 | 0.8427 | 0.9656 | 0.9848 |
| (0, 0.167, −0.25) | −0.5888 | −0.5387 | 0.2212 | 0.8430 | 0.9651 | 0.9906 |
| (0, 0.333, 0.25) | −0.5857 | −0.5316 | 0.2258 | 0.8431 | 0.9931 | 1.0130 |
| (0.125, 0, 0.5) | −0.5882 | −0.5440 | 0.2205 | 0.8436 | 0.9975 | 0.9998 |
| (0, 0.5, 0.25) | −0.5847 | −0.5274 | 0.2278 | 0.8456 | 0.9937 | 1.0143 |
| (0, 0.5, 0.5) | −0.5850 | −0.5274 | 0.2278 | 0.8459 | 0.9944 | 1.0146 |
| (0, 0.5, 0) | −0.5844 | −0.5274 | 0.2276 | 0.8452 | 0.9929 | 1.0138 |
| (0.125, −0.333, 0.5) | −0.5801 | −0.5337 | 0.2276 | 0.8475 | 1.0014 | 1.0132 |
| (0.125, −0.333, −0.25) | −0.5800 | −0.5337 | 0.2276 | 0.8470 | 1.0013 | 1.0117 |
| (0, 0.333, 0) | −0.5856 | −0.5317 | 0.2254 | 0.8441 | 0.9922 | 1.0119 |
| (0, 0.333, 0.5) | −0.5859 | −0.5316 | 0.2258 | 0.8442 | 0.9943 | 1.0139 |
| (0.125, 0, 0.25) | −0.5881 | −0.5441 | 0.2202 | 0.8443 | 0.9955 | 1.0016 |
| (0.5, 0.167, 0) | −0.5669 | −0.5052 | 0.2272 | 0.8603 | 0.9791 | 1.0218 |
| (0.5, 0.167, 0.25) | −0.5669 | −0.5050 | 0.2272 | 0.8604 | 0.9791 | 1.0218 |
| (0.5, 0.167, −0.25) | −0.5669 | −0.5050 | 0.2272 | 0.8605 | 0.9791 | 1.0220 |
| (0.125, −0.333, 0) | −0.5801 | −0.5338 | 0.2271 | 0.8480 | 0.9994 | 1.0111 |
| (0.125, −0.333, 0.25) | −0.5801 | −0.5337 | 0.2271 | 0.8484 | 0.9997 | 1.0124 |
| (0.5, 0.167, 0.5) | −0.5670 | −0.5050 | 0.2271 | 0.8604 | 0.9790 | 1.0219 |
| (0.125, −0.167, 0.5) | −0.5833 | −0.5417 | 0.2233 | 0.8447 | 1.0001 | 1.0110 |
| (0.375, 0.167, −0.25) | −0.5721 | −0.5169 | 0.2266 | 0.8587 | 0.9842 | 1.0319 |
| (0.125, 0.167, 0.25) | −0.5881 | −0.5400 | 0.2220 | 0.8451 | 0.9975 | 1.0132 |
| (0.125, −0.167, −0.25) | −0.5835 | −0.5418 | 0.2230 | 0.8451 | 1.0016 | 1.0076 |
| (0.125, 0.333, 0.5) | −0.5846 | −0.5324 | 0.2265 | 0.8482 | 1.0004 | 1.0137 |
| (0.375, 0.167, 0) | −0.5720 | −0.5171 | 0.2265 | 0.8586 | 0.9840 | 1.0318 |
| (0.375, 0.167, 0.5) | −0.5721 | −0.5169 | 0.2265 | 0.8585 | 0.9842 | 1.0318 |
| (0.125, 0, −0.25) | −0.5883 | −0.5440 | 0.2201 | 0.8452 | 1.0005 | 1.0006 |
| (0.125, 0.333, 0.25) | −0.5843 | −0.5324 | 0.2264 | 0.8476 | 0.9993 | 1.0136 |
| (0.375, 0.167, 0.25) | −0.5720 | −0.5170 | 0.2264 | 0.8586 | 0.9840 | 1.0316 |
| (0, 0.333, −0.25) | −0.5859 | −0.5316 | 0.2254 | 0.8453 | 0.9935 | 1.0127 |
| (0.125, 0.333, 0) | −0.5842 | −0.5324 | 0.2263 | 0.8480 | 0.9994 | 1.0136 |
| (0.125, 0.333, −0.25) | −0.5845 | −0.5324 | 0.2263 | 0.8486 | 1.0005 | 1.0137 |
| (0.125, 0.167, 0.5) | −0.5882 | −0.5400 | 0.2221 | 0.8455 | 0.9989 | 1.0130 |
| (0.375, −0.167, 0) | −0.5704 | −0.5200 | 0.2261 | 0.8588 | 0.9847 | 1.0348 |
| (0.375, −0.167, 0.25) | −0.5703 | −0.5198 | 0.2261 | 0.8587 | 0.9843 | 1.0350 |
| (0.375, −0.167, 0.5) | −0.5704 | −0.5197 | 0.2261 | 0.8586 | 0.9845 | 1.0349 |
| (0.375, −0.167, −0.25) | −0.5705 | −0.5198 | 0.2261 | 0.8586 | 0.9848 | 1.0347 |
| (0.125, 0, 0) | −0.5882 | −0.5440 | 0.2198 | 0.8459 | 0.9978 | 1.0024 |
| (0.125, −0.167, 0.25) | −0.5833 | −0.5417 | 0.2228 | 0.8462 | 0.9976 | 1.0111 |
| (0.125, 0.167, 0) | −0.5881 | −0.5401 | 0.2216 | 0.8464 | 0.9985 | 1.0128 |
| (0.5, 0, 0) | −0.5704 | −0.5057 | 0.2251 | 0.8598 | 0.9789 | 1.0207 |
| (0.125, −0.167, 0) | −0.5834 | −0.5418 | 0.2225 | 0.8466 | 0.9982 | 1.0086 |
| (0.5, 0, 0.25) | −0.5706 | −0.5057 | 0.2250 | 0.8598 | 0.9789 | 1.0205 |
| (0.5, 0, 0.5) | −0.5706 | −0.5056 | 0.2250 | 0.8599 | 0.9788 | 1.0205 |
| (0.125, 0.167, −0.25) | −0.5883 | −0.5401 | 0.2217 | 0.8468 | 1.0001 | 1.0126 |
| (0.25, −0.167, 0.5) | −0.5760 | −0.5409 | 0.2247 | 0.8529 | 0.9953 | 1.0290 |
| (0.25, −0.167, −0.25) | −0.5762 | −0.5410 | 0.2246 | 0.8530 | 0.9961 | 1.0289 |
| (0.25, −0.167, 0.25) | −0.5758 | −0.5410 | 0.2245 | 0.8534 | 0.9945 | 1.0296 |
| (0.25, −0.167, 0) | −0.5760 | −0.5411 | 0.2244 | 0.8536 | 0.9953 | 1.0294 |
| (0.25, 0.167, 0) | −0.5836 | −0.5356 | 0.2240 | 0.8535 | 0.9950 | 1.0300 |
| (0.25, 0.167, 0.25) | −0.5835 | −0.5357 | 0.2240 | 0.8532 | 0.9950 | 1.0296 |
| (0.25, 0.167, 0.5) | −0.5838 | −0.5357 | 0.2240 | 0.8533 | 0.9953 | 1.0295 |
| (0.25, 0.167, −0.25) | −0.5838 | −0.5356 | 0.2240 | 0.8535 | 0.9955 | 1.0300 |
| (0.375, 0, 0) | −0.5754 | −0.5195 | 0.2240 | 0.8581 | 0.9843 | 1.0320 |
| (0.375, 0, 0.5) | −0.5755 | −0.5192 | 0.2240 | 0.8581 | 0.9843 | 1.0319 |
| (0.375, 0, −0.25) | −0.5756 | −0.5194 | 0.2239 | 0.8580 | 0.9844 | 1.0319 |
| (0.375, 0, 0.25) | −0.5754 | −0.5194 | 0.2238 | 0.8581 | 0.9841 | 1.0319 |
| (0.25, 0, 0.5) | −0.5840 | −0.5406 | 0.2219 | 0.8522 | 0.9951 | 1.0294 |
| (0.25, 0, 0) | −0.5840 | −0.5407 | 0.2217 | 0.8528 | 0.9950 | 1.0303 |
| (0.25, 0, 0.25) | −0.5838 | −0.5406 | 0.2217 | 0.8525 | 0.9944 | 1.0299 |
| (0.25, 0, −0.25) | −0.5842 | −0.5406 | 0.2217 | 0.8526 | 0.9956 | 1.0297 |

BoltzTraP2 returned 0.2339 eV for the valence band's top and 0.8377 eV for the conduction band's bottom. Their difference is a gap of 0.604 eV, against 0.327 eV in the run that relaxed the cell, which had rVV10 and other settings, and no Hubbard term. The gap is left as it is, with no hybrid's correction.

A series can swing between its points, so 40 further k-points beside the edges were calculated and kept out of the fit:

| k | V1 calculated | V1 fitted | C1 calculated | C1 fitted |
| --- | --- | --- | --- | --- |
| (0.004, −0.012, −0.011) | 0.2190 | 0.2190 | 0.8425 | 0.8426 |
| (−0.02, −0.009, 0.028) | 0.2190 | 0.2190 | 0.8426 | 0.8427 |
| (−0.012, 0.032, −0.071) | 0.2191 | 0.2191 | 0.8425 | 0.8425 |
| (−0.051, 0.059, 0.057) | 0.2196 | 0.2196 | 0.8430 | 0.8430 |
| (0.004, −0.012, 0.239) | 0.2195 | 0.2196 | 0.8404 | 0.8404 |
| (−0.02, −0.009, 0.278) | 0.2197 | 0.2197 | 0.8401 | 0.8401 |
| (−0.012, 0.032, 0.179) | 0.2195 | 0.2195 | 0.8409 | 0.8409 |
| (−0.051, 0.059, 0.307) | 0.2203 | 0.2203 | 0.8402 | 0.8402 |
| (0.004, −0.012, 0.489) | 0.2201 | 0.2202 | 0.8378 | 0.8377 |
| (−0.02, −0.009, −0.472) | 0.2201 | 0.2202 | 0.8379 | 0.8379 |
| (−0.012, 0.032, 0.429) | 0.2202 | 0.2202 | 0.8380 | 0.8380 |
| (−0.051, 0.059, −0.443) | 0.2206 | 0.2206 | 0.8394 | 0.8394 |
| (0.004, 0.155, 0.239) | 0.2214 | 0.2214 | 0.8398 | 0.8398 |
| (−0.02, 0.158, 0.278) | 0.2218 | 0.2217 | 0.8397 | 0.8397 |
| (−0.012, 0.199, 0.179) | 0.2224 | 0.2224 | 0.8409 | 0.8409 |
| (−0.051, 0.226, 0.307) | 0.2238 | 0.2237 | 0.8415 | 0.8415 |
| (0.004, 0.155, 0.489) | 0.2217 | 0.2217 | 0.8399 | 0.8399 |
| (−0.02, 0.158, −0.472) | 0.2219 | 0.2218 | 0.8404 | 0.8403 |
| (−0.012, 0.199, 0.429) | 0.2228 | 0.2227 | 0.8404 | 0.8404 |
| (−0.051, 0.226, −0.443) | 0.2236 | 0.2236 | 0.8428 | 0.8427 |
| (0.379, 0.488, −0.011) | 0.2335 | 0.2335 | 0.8606 | 0.8606 |
| (0.355, 0.491, 0.028) | 0.2333 | 0.2333 | 0.8599 | 0.8599 |
| (0.363, −0.468, −0.071) | 0.2333 | 0.2333 | 0.8601 | 0.8601 |
| (0.324, −0.441, 0.057) | 0.2326 | 0.2326 | 0.8588 | 0.8588 |
| (0.379, 0.488, 0.489) | 0.2336 | 0.2335 | 0.8605 | 0.8605 |
| (0.355, 0.491, −0.472) | 0.2334 | 0.2334 | 0.8599 | 0.8598 |
| (0.363, −0.468, 0.429) | 0.2332 | 0.2332 | 0.8600 | 0.8600 |
| (0.324, −0.441, −0.443) | 0.2328 | 0.2327 | 0.8586 | 0.8586 |
| (0.379, 0.488, −0.261) | 0.2336 | 0.2336 | 0.8605 | 0.8605 |
| (0.355, 0.491, −0.222) | 0.2334 | 0.2335 | 0.8599 | 0.8598 |
| (0.363, −0.468, −0.321) | 0.2334 | 0.2334 | 0.8600 | 0.8600 |
| (0.324, −0.441, −0.193) | 0.2328 | 0.2328 | 0.8587 | 0.8587 |
| (−0.496, 0.488, −0.011) | 0.2338 | 0.2338 | 0.8621 | 0.8621 |
| (0.48, 0.491, 0.028) | 0.2338 | 0.2338 | 0.8620 | 0.8621 |
| (0.488, −0.468, −0.071) | 0.2338 | 0.2337 | 0.8620 | 0.8620 |
| (0.449, −0.441, 0.057) | 0.2334 | 0.2334 | 0.8618 | 0.8618 |
| (−0.496, 0.488, 0.239) | 0.2338 | 0.2338 | 0.8620 | 0.8620 |
| (0.48, 0.491, 0.278) | 0.2338 | 0.2338 | 0.8620 | 0.8620 |
| (0.488, −0.468, 0.179) | 0.2337 | 0.2337 | 0.8620 | 0.8620 |
| (0.449, −0.441, 0.307) | 0.2334 | 0.2334 | 0.8617 | 0.8617 |

Over all the bands, weighted by how near each level is to its edge, the root mean square miss is 0.5 meV. The series doesn't overshoot the calculated edges.

### Valleys and band edges

A valley is a minimum of a band's distance from the gap. Minima with a barrier of under 15 meV between them count as one valley, which is placed at a point of symmetry if it holds one, and its depth is that of its lowest point. These lie within 0.3 eV of their edge. Copies are those that symmetry makes, less any that are joined in that way, and more copies or bands hold more carriers at the same energy. Each band here holds one electron to a cell, since the two spins are counted apart.

| Carriers | k | Depth (eV) | Copies | Bands |
| --- | --- | --- | --- | --- |
| holes | (0.5, 0.5, 0.5) | 0.000 | 1 | 1 |
| electrons | (0, 0, 0.5) | 0.000 | 1 | 1 |
| electrons | (0, 0, 0.5) | 0.090 | 1 | 1 |
| electrons | (0, 0, 0) | 0.122 | 1 | 1 |
| electrons | (0.5, 0, 0.5) | 0.141 | 1 | 1 |
| electrons | (0, 0, 0.5) | 0.158 | 1 | 1 |
| electrons | (0.5, 0, 0.5) | 0.183 | 1 | 1 |
| electrons | (0, 0, 0.5) | 0.186 | 1 | 1 |
| electrons | (0, 0, 0) | 0.241 | 1 | 1 |

The highest valence band is 0.01 eV wide among the calculated points, and the lowest conduction band 0.02 eV.

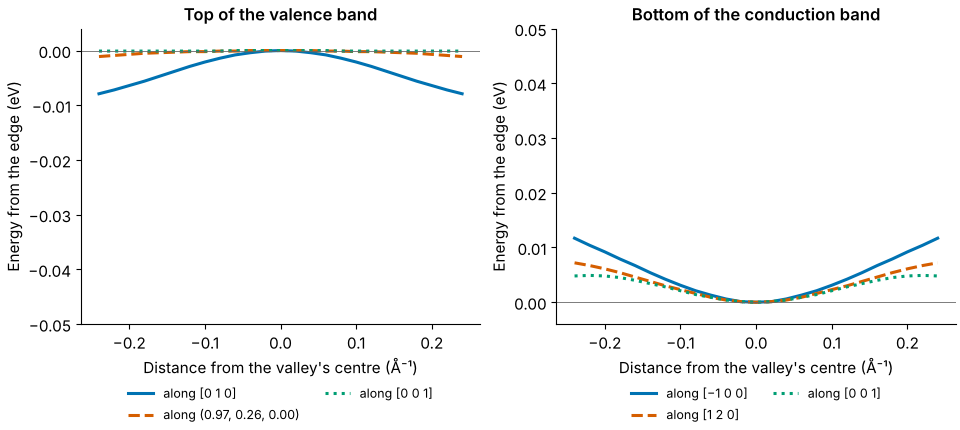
The interpolated bands of Hg2Ge3Ru3Pb4F44 (F3) near each edge, in r²SCAN+U, along the three principal axes of that side's conductivity. Thick lines are the band at the edge, and thin ones any of the next three that come into view. The two panels have their own scales.

The band at the holes' edge, in eV from that edge, through k = (0.5, 0.5, 0.5):

| Distance (Å⁻¹) | Along [0 1 0] | Along (0.97, 0.26, 0.00) | Along [0 0 1] |
| --- | --- | --- | --- |
| −0.24 | −0.0079 | −0.0011 | −0.0001 |
| −0.22 | −0.0072 | −0.0009 | −0.0001 |
| −0.20 | −0.0064 | −0.0007 | −0.0001 |
| −0.18 | −0.0056 | −0.0005 | −0.0001 |
| −0.16 | −0.0047 | −0.0004 | −0.0001 |
| −0.14 | −0.0038 | −0.0003 | −0.0001 |
| −0.12 | −0.0029 | −0.0002 | −0.0001 |
| −0.10 | −0.0021 | −0.0002 | −0.0001 |
| −0.08 | −0.0014 | −0.0001 | −0.0001 |
| −0.06 | −0.0008 | −0.0001 | 0.0000 |
| −0.04 | −0.0004 | 0.0000 | 0.0000 |
| −0.02 | −0.0001 | 0.0000 | 0.0000 |
| 0.00 | 0.0000 | 0.0000 | 0.0000 |
| 0.02 | −0.0001 | 0.0000 | 0.0000 |
| 0.04 | −0.0004 | 0.0000 | 0.0000 |
| 0.06 | −0.0008 | −0.0001 | 0.0000 |
| 0.08 | −0.0014 | −0.0001 | −0.0001 |
| 0.10 | −0.0021 | −0.0002 | −0.0001 |
| 0.12 | −0.0029 | −0.0002 | −0.0001 |
| 0.14 | −0.0038 | −0.0003 | −0.0001 |
| 0.16 | −0.0047 | −0.0004 | −0.0001 |
| 0.18 | −0.0056 | −0.0005 | −0.0001 |
| 0.20 | −0.0064 | −0.0007 | −0.0001 |
| 0.22 | −0.0072 | −0.0009 | −0.0001 |
| 0.24 | −0.0079 | −0.0011 | −0.0001 |

Its rise is its mean move away from the gap at ±0.04 Å⁻¹, and a parabola has m/mₑ = 3.81 eV Å² × k² over that rise. These masses are the fitted series' at this one point, and the next section's average over all the warm carriers. A rise that is smaller than the fit's miss of 0.5 meV gives only a rough one.

| Along | Rise (meV) | Mass (mₑ) |
| --- | --- | --- |
| [0 1 0] | 0.40 | 15 |
| (0.97, 0.26, 0.00) | 0.00 | flat |
| [0 0 1] | 0.00 | flat |

The band at the electrons' edge, in eV from that edge, through k = (0, 0, 0.5):

| Distance (Å⁻¹) | Along [−1 0 0] | Along [1 2 0] | Along [0 0 1] |
| --- | --- | --- | --- |
| −0.24 | 0.0117 | 0.0072 | 0.0048 |
| −0.22 | 0.0104 | 0.0067 | 0.0049 |
| −0.20 | 0.0092 | 0.0061 | 0.0048 |
| −0.18 | 0.0079 | 0.0054 | 0.0045 |
| −0.16 | 0.0067 | 0.0046 | 0.0040 |
| −0.14 | 0.0054 | 0.0038 | 0.0034 |
| −0.12 | 0.0042 | 0.0030 | 0.0028 |
| −0.10 | 0.0031 | 0.0023 | 0.0021 |
| −0.08 | 0.0021 | 0.0016 | 0.0014 |
| −0.06 | 0.0013 | 0.0009 | 0.0009 |
| −0.04 | 0.0006 | 0.0004 | 0.0004 |
| −0.02 | 0.0001 | 0.0001 | 0.0001 |
| 0.00 | 0.0000 | 0.0000 | 0.0000 |
| 0.02 | 0.0001 | 0.0001 | 0.0001 |
| 0.04 | 0.0006 | 0.0004 | 0.0004 |
| 0.06 | 0.0013 | 0.0009 | 0.0009 |
| 0.08 | 0.0021 | 0.0016 | 0.0014 |
| 0.10 | 0.0031 | 0.0023 | 0.0021 |
| 0.12 | 0.0042 | 0.0030 | 0.0028 |
| 0.14 | 0.0054 | 0.0038 | 0.0034 |
| 0.16 | 0.0067 | 0.0046 | 0.0040 |
| 0.18 | 0.0079 | 0.0054 | 0.0045 |
| 0.20 | 0.0092 | 0.0061 | 0.0048 |
| 0.22 | 0.0104 | 0.0067 | 0.0049 |
| 0.24 | 0.0117 | 0.0072 | 0.0048 |

Its rises and masses are found in the same way. A rise that is smaller than the fit's miss gives only a rough mass.

| Along | Rise (meV) | Mass (mₑ) |
| --- | --- | --- |
| [−1 0 0] | 0.60 | 10 |
| [1 2 0] | 0.40 | 15 |
| [0 0 1] | 0.40 | 15 |

### Effective masses

The mass that counts for conduction averages over every valley and band that the carriers occupy. With one time τ between collisions, σ = ne²τ/m, so the calculated σ/τ and n give the tensor 1/m without any knowledge of τ.

For holes at 300 K, BoltzTraP2 returned these densities and conductivities, with σ/τ in 10¹⁶ S/(m s):

| Fermi level into the band (eV) | Holes per cm³ | xx | xy | xz | yy | yz | zz |
| --- | --- | --- | --- | --- | --- | --- | --- |
| −0.290 | 1.33×10¹⁶ | 0.0000 | 0.0000 | 0.0000 | 0.0002 | 0.0000 | 0.0000 |
| −0.270 | 2.89×10¹⁶ | 0.0001 | −0.0001 | 0.0000 | 0.0004 | 0.0000 | 0.0000 |
| −0.250 | 6.27×10¹⁶ | 0.0002 | −0.0002 | 0.0000 | 0.0009 | 0.0000 | 0.0000 |
| −0.230 | 1.36×10¹⁷ | 0.0004 | −0.0004 | 0.0000 | 0.0019 | 0.0000 | 0.0000 |
| −0.210 | 2.94×10¹⁷ | 0.0008 | −0.0010 | 0.0000 | 0.0041 | 0.0000 | 0.0000 |
| −0.190 | 6.38×10¹⁷ | 0.0017 | −0.0021 | 0.0000 | 0.0089 | 0.0000 | 0.0000 |
| −0.170 | 1.38×10¹⁸ | 0.0036 | −0.0045 | 0.0000 | 0.0193 | 0.0000 | 0.0001 |
| −0.150 | 2.99×10¹⁸ | 0.0078 | −0.0097 | 0.0000 | 0.0417 | 0.0000 | 0.0002 |
| −0.130 | 6.47×10¹⁸ | 0.0168 | −0.0210 | 0.0000 | 0.0900 | 0.0000 | 0.0005 |
| −0.110 | 1.39×10¹⁹ | 0.0360 | −0.0449 | −0.0001 | 0.1928 | 0.0000 | 0.0010 |
| −0.090 | 2.98×10¹⁹ | 0.0760 | −0.0949 | −0.0002 | 0.4074 | 0.0001 | 0.0021 |
| −0.070 | 6.29×10¹⁹ | 0.1563 | −0.1950 | −0.0005 | 0.8371 | 0.0002 | 0.0044 |

Between those rows, the 1.0×10¹⁷ holes per cm³ of a net doping of 10¹⁷ have this σ/τ, in the same unit:

```
    0.000262    -0.000327    -0.000001
   -0.000327     0.001406     0.000000
   -0.000001     0.000000     0.000007
```

Dividing by ne²/mₑ = 0.2833, also in that unit, gives 1/m in 1/mₑ:

```
    0.00093    -0.00116     0.00000
   -0.00116     0.00496     0.00000
    0.00000     0.00000     0.00003
```

Its principal masses are over 30 along [0 1 0], over 30 along (0.97, 0.26, 0.00) and over 30 along [0 0 1]. The conductivity mass of grains side by side is their harmonic mean, 507 mₑ, which says only that the band is flat and its carriers are localised. The Fermi level lies 0.238 eV from the edge, inside the gap, where one parabolic band of free electrons would hold 2.54×10¹⁵ per cm³. The density-of-states mass is therefore (1.01×10¹⁷/2.54×10¹⁵)^(2/3) = 11.6 mₑ.

With four different tenths of the k-points left out of the fit, though never the two at the edges, the conductivity mass is 507.0, 507.4, 506.3 and 507.5. Its largest change, 0.89 mₑ, is taken as the error from the sampling.

For electrons at 300 K, BoltzTraP2 returned these densities and conductivities, with σ/τ in 10¹⁶ S/(m s):

| Fermi level into the band (eV) | Electrons per cm³ | xx | xy | xz | yy | yz | zz |
| --- | --- | --- | --- | --- | --- | --- | --- |
| −0.284 | 1.28×10¹⁶ | 0.0003 | 0.0000 | 0.0000 | 0.0001 | 0.0000 | 0.0000 |
| −0.264 | 2.77×10¹⁶ | 0.0006 | 0.0000 | 0.0000 | 0.0002 | 0.0000 | 0.0000 |
| −0.244 | 6.00×10¹⁶ | 0.0013 | 0.0000 | 0.0000 | 0.0003 | 0.0000 | 0.0001 |
| −0.224 | 1.30×10¹⁷ | 0.0029 | −0.0001 | 0.0000 | 0.0008 | 0.0001 | 0.0002 |
| −0.204 | 2.82×10¹⁷ | 0.0063 | −0.0002 | 0.0000 | 0.0016 | 0.0002 | 0.0004 |
| −0.184 | 6.11×10¹⁷ | 0.0136 | −0.0004 | −0.0001 | 0.0036 | 0.0003 | 0.0008 |
| −0.164 | 1.32×10¹⁸ | 0.0295 | −0.0009 | −0.0001 | 0.0077 | 0.0007 | 0.0017 |
| −0.144 | 2.87×10¹⁸ | 0.0638 | −0.0019 | −0.0003 | 0.0167 | 0.0016 | 0.0036 |
| −0.124 | 6.19×10¹⁸ | 0.1376 | −0.0042 | −0.0005 | 0.0360 | 0.0034 | 0.0078 |
| −0.104 | 1.34×10¹⁹ | 0.2955 | −0.0090 | −0.0012 | 0.0776 | 0.0073 | 0.0168 |
| −0.084 | 2.86×10¹⁹ | 0.6272 | −0.0192 | −0.0025 | 0.1661 | 0.0153 | 0.0351 |
| −0.064 | 6.03×10¹⁹ | 1.3010 | −0.0398 | −0.0051 | 0.3502 | 0.0308 | 0.0711 |

Between those rows, the 1.0×10¹⁷ electrons per cm³ of a net doping of 10¹⁷ have this σ/τ, in the same unit:

```
    0.002234    -0.000068    -0.000009
   -0.000068     0.000582     0.000056
   -0.000009     0.000056     0.000128
```

Dividing by ne²/mₑ = 0.2833, also in that unit, gives 1/m in 1/mₑ:

```
    0.00789    -0.00024    -0.00003
   -0.00024     0.00205     0.00020
   -0.00003     0.00020     0.00045
```

Its principal masses are over 30 along [1 0 0], over 30 along [1 2 0] and over 30 along [0 0 1]. The conductivity mass of grains side by side is their harmonic mean, 289 mₑ, which says only that the band is flat and its carriers are localised. The Fermi level lies 0.230 eV from the edge, inside the gap, where one parabolic band of free electrons would hold 3.37×10¹⁵ per cm³. The density-of-states mass is therefore (1.01×10¹⁷/3.37×10¹⁵)^(2/3) = 9.62 mₑ.

With four different tenths of the k-points left out of the fit, though never the two at the edges, the conductivity mass is 288.9, 289.7, 289.8 and 289.6. Its largest change, 1.1 mₑ, is taken as the error from the sampling. BoltzTraP2's four fits and sums, for both carriers, took 15 s on 4 CPUs (Intel Xeon).

Hotter carriers reach further from the edge, where a band is no longer a parabola and other valleys begin:

| Carriers | T (K) | Lightest | Middle | Heaviest | Conductivity mass | Density-of-states mass |
| --- | --- | --- | --- | --- | --- | --- |
| holes | 300 | over 30 | over 30 | over 30 | over 30 | 11.6 |
| holes | 600 | over 30 | over 30 | over 30 | over 30 | 6.33 |
| holes | 900 | over 30 | over 30 | over 30 | over 30 | 4.32 |
| electrons | 300 | over 30 | over 30 | over 30 | over 30 | 9.62 |
| electrons | 600 | over 30 | over 30 | over 30 | over 30 | 6.28 |
| electrons | 900 | over 30 | over 30 | over 30 | over 30 | 5.14 |

### The undoped crystal

A band holds carriers as N = 2(m kT/2πħ²)^(3/2) levels at its edge would, with m the density-of-states mass above. Heat then excites nᵢ = √(N_c N_v) exp(−E_g/2kT) of each kind. The gap is 0.604 eV, as these bands have it, and is kept at its value for atoms at rest.

| T (K) | N_c (per cm³) | N_v (per cm³) | E_g/2kT | nᵢ (per cm³) | Fermi level above the valence top (eV) |
| --- | --- | --- | --- | --- | --- |
| 300 | 7.49×10²⁰ | 9.93×10²⁰ | 11.68 | 7.31×10¹⁵ | 0.306 |
| 600 | 1.12×10²¹ | 1.13×10²¹ | 5.84 | 3.27×10¹⁸ | 0.302 |
| 900 | 1.52×10²¹ | 1.17×10²¹ | 3.89 | 2.72×10¹⁹ | 0.292 |

### Limits

A mass's error bar is its largest change when a tenth of the k-points is left out of the fit. That covers the sampling alone, and not the functional or the model. Spin–orbit coupling is left out of F3-1, though heavy elements make up much of a band edge in the run that relaxed the cell, so that side's mass is uncertain. Any open shell's filling is the one in which the run settled, and wasn't compared with others. No Boltzmann mobility is given. Moments that heat has disordered would scatter the carriers and change their bands, which this calculation leaves out. Whether the crystal can be doped is a question for its defects.

## Thermoelectric transport in Hg2Ge3Ru3Pb4F44 (F3)

The bands are VASP's, in r²SCAN, with a Hubbard U where the polymorph has one.

The values are those of one ordering, F3-1, which stands for 80% of the polymorph at 300 K. The other orderings are left out, and so is the scattering by disorder. The bands, and any rates of scattering, are those of the calculation of the carriers.

### From the bands alone

The Seebeck coefficient S is the mean entropy that a carrier takes with it, over its charge. It depends on how the time between collisions changes with energy, and not on its size, so with few carriers, all of one kind, the bands nearly settle it. Rigid bands are filled to each doping. Two simple models show how much it hangs on the scattering: one time for all carriers, and a rate in proportion to the density of states, as sound waves give. σ/τ is the conductivity for each second of that one time. A mean S is tr(σS)/tr σ, in which each direction counts by its conductivity, so off-diagonal terms can put it outside the three entries shown. The second model's rate can turn the sign of S, which is that model's doing and no prediction. Where heat excites about as many carriers as the doping gives, electrons and holes cancel in S, which then hangs on the gap and on the ratio of their times.

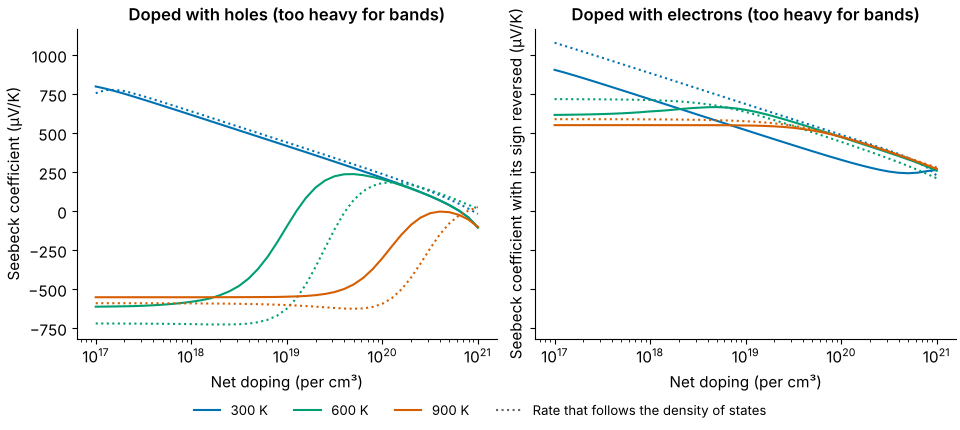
The Seebeck coefficient of Hg2Ge3Ru3Pb4F44 (F3) from its bands alone, for grains side by side. Solid lines give every carrier the same time between collisions, and dotted ones a rate of scattering in proportion to the density of states. Where the carriers are too heavy for bands, the values are only formal.

With holes, which are too heavy for band transport, so that these are formal values, BoltzTraP2's sums give the following, with S in μV/K:

| T (K) | Net doping per cm³ | Fermi level into the band (eV) | S xx | S yy | S zz | Mean S | Mean S in the second model | σ/τ (S/(m s)) |
| --- | --- | --- | --- | --- | --- | --- | --- | --- |
| 300 | 10¹⁷ | −0.238 | +705 | +812 | +647 | +799 | +756 | 5.63×10¹² |
| 300 | 3×10¹⁷ | −0.209 | +709 | +720 | +711 | +719 | +741 | 1.67×10¹³ |
| 300 | 10¹⁸ | −0.178 | +616 | +617 | +626 | +617 | +640 | 5.55×10¹³ |
| 300 | 3×10¹⁸ | −0.150 | +522 | +522 | +533 | +522 | +545 | 1.66×10¹⁴ |
| 300 | 10¹⁹ | −0.119 | +418 | +418 | +429 | +418 | +441 | 5.51×10¹⁴ |
| 300 | 3×10¹⁹ | −0.090 | +322 | +322 | +333 | +322 | +345 | 1.63×10¹⁵ |
| 300 | 10²⁰ | −0.057 | +214 | +213 | +224 | +213 | +238 | 5.12×10¹⁵ |
| 300 | 3×10²⁰ | −0.024 | +103 | +102 | +114 | +103 | +133 | 1.27×10¹⁶ |
| 300 | 10²¹ | +0.039 | −104 | −105 | −94 | −105 | −18 | 1.26×10¹⁶ |
| 600 | 10¹⁷ | −0.301 | −725 | −471 | −507 | −612 | −719 | 7.51×10¹⁴ |
| 600 | 3×10¹⁷ | −0.300 | −726 | −460 | −506 | −607 | −721 | 7.34×10¹⁴ |
| 600 | 10¹⁸ | −0.294 | −726 | −412 | −498 | −581 | −724 | 6.81×10¹⁴ |
| 600 | 3×10¹⁸ | −0.279 | −718 | −267 | −465 | −488 | −725 | 5.70×10¹⁴ |
| 600 | 10¹⁹ | −0.239 | −580 | +108 | −222 | −98 | −625 | 5.01×10¹⁴ |
| 600 | 3×10¹⁹ | −0.186 | −93 | +265 | +156 | +219 | −143 | 8.96×10¹⁴ |
| 600 | 10²⁰ | −0.121 | +160 | +208 | +201 | +204 | +181 | 2.59×10¹⁵ |
| 600 | 3×10²⁰ | −0.055 | +97 | +103 | +107 | +102 | +139 | 6.41×10¹⁵ |
| 600 | 10²¹ | +0.070 | −104 | −105 | −99 | −104 | +17 | 6.38×10¹⁵ |
| 900 | 10¹⁷ | −0.292 | −599 | −480 | −399 | −551 | −590 | 9.71×10¹⁵ |
| 900 | 3×10¹⁷ | −0.291 | −599 | −480 | −399 | −551 | −590 | 9.68×10¹⁵ |
| 900 | 10¹⁸ | −0.290 | −600 | −479 | −399 | −551 | −591 | 9.57×10¹⁵ |
| 900 | 3×10¹⁸ | −0.287 | −602 | −475 | −398 | −551 | −593 | 9.25×10¹⁵ |
| 900 | 10¹⁹ | −0.277 | −610 | −459 | −397 | −548 | −602 | 8.25×10¹⁵ |
| 900 | 3×10¹⁹ | −0.250 | −626 | −390 | −376 | −522 | −619 | 6.20×10¹⁵ |
| 900 | 10²⁰ | −0.180 | −602 | −113 | −194 | −301 | −593 | 4.02×10¹⁵ |
| 900 | 3×10²⁰ | −0.085 | −320 | +38 | +14 | −18 | −261 | 4.95×10¹⁵ |
| 900 | 10²¹ | +0.101 | −59 | −108 | −109 | −100 | +26 | 4.39×10¹⁵ |

With four different tenths of the k-points left out of the fit, the mean S at 300 K and 10¹⁹ holes per cm³ is +418.1, +418.1, +418.1 and +418.1.

With electrons, which are too heavy for band transport, so that these are formal values, BoltzTraP2's sums give the following, with S in μV/K:

| T (K) | Net doping per cm³ | Fermi level into the band (eV) | S xx | S yy | S zz | Mean S | Mean S in the second model | σ/τ (S/(m s)) |
| --- | --- | --- | --- | --- | --- | --- | --- | --- |
| 300 | 10¹⁷ | −0.230 | −887 | −1010 | −795 | −906 | −1079 | 9.85×10¹² |
| 300 | 3×10¹⁷ | −0.202 | −795 | −947 | −701 | −819 | −987 | 2.94×10¹³ |
| 300 | 10¹⁸ | −0.171 | −693 | −847 | −598 | −717 | −884 | 9.79×10¹³ |
| 300 | 3×10¹⁸ | −0.143 | −598 | −754 | −503 | −623 | −790 | 2.93×10¹⁴ |
| 300 | 10¹⁹ | −0.111 | −495 | −651 | −399 | −520 | −687 | 9.75×10¹⁴ |
| 300 | 3×10¹⁹ | −0.083 | −401 | −559 | −303 | −427 | −592 | 2.90×10¹⁵ |
| 300 | 10²⁰ | −0.050 | −301 | −465 | −196 | −329 | −489 | 9.33×10¹⁵ |
| 300 | 3×10²⁰ | −0.017 | −223 | −395 | −92 | −257 | −394 | 2.58×10¹⁶ |
| 300 | 10²¹ | +0.044 | −241 | −308 | −32 | −264 | −228 | 1.09×10¹⁷ |
| 600 | 10¹⁷ | −0.301 | −725 | −482 | −507 | −617 | −718 | 7.70×10¹⁴ |
| 600 | 3×10¹⁷ | −0.299 | −724 | −492 | −508 | −622 | −717 | 7.88×10¹⁴ |
| 600 | 10¹⁸ | −0.294 | −721 | −531 | −511 | −639 | −712 | 8.57×10¹⁴ |
| 600 | 3×10¹⁸ | −0.279 | −708 | −599 | −506 | −662 | −694 | 1.10×10¹⁵ |
| 600 | 10¹⁹ | −0.239 | −654 | −647 | −463 | −649 | −636 | 2.28×10¹⁵ |
| 600 | 3×10¹⁹ | −0.186 | −570 | −590 | −381 | −575 | −549 | 6.27×10¹⁵ |
| 600 | 10²⁰ | −0.122 | −469 | −489 | −280 | −474 | −444 | 2.12×10¹⁶ |
| 600 | 3×10²⁰ | −0.058 | −376 | −388 | −192 | −379 | −342 | 6.83×10¹⁶ |
| 600 | 10²¹ | +0.032 | −265 | −252 | −124 | −259 | −211 | 3.18×10¹⁷ |
| 900 | 10¹⁷ | −0.312 | −598 | −481 | −398 | −551 | −589 | 9.75×10¹⁵ |
| 900 | 3×10¹⁷ | −0.312 | −598 | −481 | −398 | −551 | −589 | 9.78×10¹⁵ |
| 900 | 10¹⁸ | −0.311 | −597 | −482 | −398 | −551 | −588 | 9.90×10¹⁵ |
| 900 | 3×10¹⁸ | −0.308 | −595 | −485 | −398 | −551 | −586 | 1.02×10¹⁶ |
| 900 | 10¹⁹ | −0.298 | −586 | −492 | −395 | −549 | −576 | 1.15×10¹⁶ |
| 900 | 3×10¹⁹ | −0.270 | −560 | −497 | −381 | −535 | −550 | 1.61×10¹⁶ |
| 900 | 10²⁰ | −0.203 | −490 | −453 | −322 | −476 | −479 | 3.74×10¹⁶ |
| 900 | 3×10²⁰ | −0.116 | −398 | −365 | −238 | −386 | −387 | 1.11×10¹⁷ |
| 900 | 10²¹ | 0.000 | −286 | −246 | −146 | −271 | −280 | 4.33×10¹⁷ |

With four different tenths of the k-points left out of the fit, the mean S at 300 K and 10¹⁹ electrons per cm³ is −519.6, −518.1, −518.9 and −518.8.

### Limits

The error bar on a Seebeck coefficient from the bands alone is its largest change when a tenth of the k-points is left out of the fit. That covers the sampling alone, and not the functional or the model. Spin–orbit coupling is left out of F3-1, though heavy elements make up much of a band edge in the run that relaxed the cell, so that side's mass is uncertain. U − J is 2.1 eV on Ru d, as fixed by matching HSE06's moment in this compound. The moments were started opposed, as in the lowest of the calculated orders that fit this cell, and the cell ended with 2.0 μB. That state is kept at every temperature. That parts the two spins' edges by 736 meV for holes and 90 meV for electrons. Once heat disorders the moments both spins would count alike, which can double a band's effective density of states and add up to (k/e) ln 2 to the size of its Seebeck coefficient. Any open shell's filling is the one in which the run settled, and wasn't compared with others. No power factor is given. Moments that heat has disordered would scatter the carriers and change their bands, which this calculation leaves out. The holes are so heavy that they may hop, and the Seebeck coefficient of a band then doesn't apply. The electrons are so heavy that they may hop, and the Seebeck coefficient of a band then doesn't apply. The bands are taken as rigid, and as they are at 0 K. Whether the crystal can be doped so far, or survives these temperatures, isn't decided here.
